# Simulated properties of KSe5Br3N4O3, polymorph F1

The nominal charges in KSe5Br3N4O3 are K +1, Se +4, Br -1, N -3 and O -2. A structure search gave the polymorphs and their orderings their names. “The learned potential” is the interatomic potential of that search. Our DFT code, like VASP, is a plane-wave DFT code. These logs supplement a report on the compound, whose other calculations supply the inputs that aren't derived here.

F1-1, one ordering of polymorph F1, as relaxed in r²SCAN+rVV10 with no U, in fractional coordinates:
P1; a 7.569, b 10.623, c 11.354, α 100.9, β 99.3, γ 110.3
K 0.492 0.132 0.836
K 0.149 0.257 0.129
Se 0.736 0.975 0.172
Se 0.127 0.894 0.921
Se 0.029 0.240 0.827
Se 0.162 0.203 0.457
Se 0.956 0.985 0.588
Se 0.359 0.648 0.956
Se 0.166 0.751 0.043
Se 0.643 0.847 0.973
Se 0.650 0.508 0.120
Se 0.817 0.398 0.207
Br 0.980 0.894 0.272
Br 0.892 0.735 0.737
Br 0.664 0.478 0.908
Br 0.311 0.411 0.629
Br 0.153 0.577 0.273
Br 0.486 0.132 0.145
N 0.640 0.628 0.441
N 0.419 0.848 0.683
N 0.380 0.749 0.615
N 0.549 0.517 0.403
N 0.782 0.368 0.559
N 0.458 0.010 0.428
N 0.510 0.925 0.419
N 0.721 0.308 0.622
O 0.218 0.218 0.901
O 0.879 0.223 0.918
O 0.070 0.257 0.347
O 0.880 0.051 0.713
O 0.190 0.031 0.631
O 0.950 0.125 0.510
K has 5 or 6 Br/N/O at 2.65–3.51 Å; Se has 0 to 3 Br/O at 1.62–2.95 Å (uncounted ones from 1.98); N–N contacts of 1.10 Å; Se–Se contacts of 2.24–2.39 Å.
By those neighbours, the K polyhedra share corners and edges with one another and form chains; the Se polyhedra share corners with one another and form isolated groups. All the bonds between cations and anions together form isolated groups and sheets.

A calculation below may use another cell or other axes, or relax the structure again.

## Charges and bonding of KSe5Br3N4O3 in polymorph F1

Values are for ordering F1-1 (P1) alone. It stands for 100% of this polymorph's weight at 300 K, which includes any orderings that have no DFT of their own.

Bader's analysis divides space at the surfaces across which the electron density has no gradient, so that each nucleus has a basin. The basins were found in the density of all electrons, rebuilt from the projector-augmented waves, with the weights of Yu and Trinkle in critic2. The smooth valence density was then added up in them, since a grid can't resolve the cusps at the nuclei.

The cell has 32 atoms, and these vectors in Å, which fix the axes x, y and z and all fractional coordinates: a₁ = (7.5687, -0.0309, 0.0514); a₂ = (-3.6449, 9.9781, -0.0099); a₃ = (-1.9224, -2.9686, 10.7893). The density is that of r²SCAN+rVV10 in VASP at 600 eV, on a 3×2×2 mesh of k-points, and is tabulated on a grid of 120×160×180 points.

```
       N       E                     dE             d eps       ncg     rms          rms(c)
DAV:   1    -0.357209333038E+03   -0.35721E+03   -0.41379E+00  2608   0.126E+01    0.169E+00
DAV:   2    -0.357173194888E+03    0.36138E-01   -0.44529E-01  3112   0.476E+00    0.982E-01
DAV:   3    -0.357171785926E+03    0.14090E-02   -0.92377E-02  3208   0.135E+00    0.645E-01
DAV:   4    -0.357170627850E+03    0.11581E-02   -0.18256E-02  3544   0.107E+00    0.285E-01
DAV:   5    -0.357168778383E+03    0.18495E-02   -0.64189E-03  3136   0.586E-01    0.108E-01
DAV:   6    -0.357168802718E+03   -0.24335E-04   -0.26228E-03  3176   0.215E-01    0.757E-02
DAV:   7    -0.357168589689E+03    0.21303E-03   -0.54830E-04  3256   0.177E-01    0.406E-02
DAV:   8    -0.357168539845E+03    0.49845E-04   -0.24278E-04  2944   0.685E-02    0.367E-02
DAV:   9    -0.357168514188E+03    0.25657E-04   -0.10516E-04  2792   0.710E-02    0.134E-02
DAV:  10    -0.357168523089E+03   -0.89013E-05   -0.62710E-05  2712   0.327E-02
   1 F= -.35716852E+03 E0= -.35716852E+03  d E =-.513550E-17
```

This is critic2's table, with the atoms in order of atomic number. Volumes are in bohr³, each of 0.14818 Å³. The last column has the valence electrons in each basin, and the columns cp, ncp and mult, which label the sites, aren't used. Nor are Pop and Lap, the sums of the whole density and its Laplacian, which the cusps spoil.

```
* Integrated atomic properties
# Integrable properties 1 to 4
# Id   cp   ncp   Name  Z   mult     Volume            Pop             Lap          electrons
  1    1    1      N    7   --   1.40276150E+02  6.97917852E+00 -1.42298272E-01  4.99725245E+00
  2    2    2      N    7   --   1.22696668E+02  7.05154058E+00 -2.25635692E-01  5.05426655E+00
  3    3    3      N    7   --   1.45228961E+02  6.95915201E+00 -1.24994286E+00  4.96856922E+00
  4    4    4      N    7   --   1.26205185E+02  7.02533313E+00 -1.25786102E-01  5.03236377E+00
  5    5    5      N    7   --   1.50962811E+02  6.96100316E+00  4.34319241E-01  4.95976561E+00
  6    6    6      N    7   --   1.30719460E+02  7.00375331E+00 -1.08843650E+00  5.00563519E+00
  7    7    7      N    7   --   1.28535914E+02  7.02115840E+00 -2.43412474E-01  5.01902518E+00
  8    8    8      N    7   --   1.31441507E+02  7.05348666E+00 -6.97624731E-01  5.05869024E+00
  9    9    9      O    8   --   1.18105412E+02  9.13496710E+00  1.18185527E+00  7.09197232E+00
  10   10   10     O    8   --   1.35642216E+02  9.07747692E+00  2.31908787E-01  7.09262149E+00
  11   11   11     O    8   --   1.26738232E+02  9.00129086E+00  5.27264937E-01  7.00814495E+00
  12   12   12     O    8   --   1.14704640E+02  8.99602770E+00  1.84956082E+00  7.01167487E+00
  13   13   13     O    8   --   1.33093879E+02  9.07175467E+00  1.69516462E-01  7.05722033E+00
  14   14   14     O    8   --   1.02021291E+02  9.09454802E+00  7.65547282E-01  6.99543355E+00
  15   15   15     K    19  --   1.44058905E+02  1.79841739E+01 -1.89095686E-01  8.11452123E+00
  16   16   16     K    19  --   1.46296091E+02  1.94178511E+01 -1.12945715E+00  8.13204375E+00
  17   17   17     Se   34  --   1.96494267E+02  3.52438365E+01 -3.27988574E+00  5.76947110E+00
  18   18   18     Se   34  --   1.94886581E+02  3.54126841E+01  1.07020132E-01  5.84454979E+00
  19   19   19     Se   34  --   1.25656509E+02  3.07617432E+01  8.48190105E-02  4.09487120E+00
  20   20   20     Se   34  --   1.24765947E+02  3.10621576E+01 -4.10859964E-02  4.31217665E+00
  21   21   21     Se   34  --   1.17100361E+02  3.19640669E+01  5.47555488E-01  4.03520448E+00
  22   22   22     Se   34  --   2.35354841E+02  3.35148526E+01  9.93486785E-02  6.04825697E+00
  23   23   23     Se   34  --   1.97316678E+02  3.34685567E+01 -7.65946030E-01  5.88213820E+00
  24   24   24     Se   34  --   2.07541267E+02  3.28129867E+01 -1.47064188E+00  5.93222305E+00
  25   25   25     Se   34  --   2.08085697E+02  3.26439455E+01  6.02342432E-01  5.80325190E+00
  26   26   26     Se   34  --   1.98456290E+02  3.26034549E+01 -4.46465105E-01  5.73180155E+00
  27   27   27     Br   35  --   2.57087153E+02  3.50372578E+01  7.06807638E-01  7.32492702E+00
  28   28   28     Br   35  --   2.75472313E+02  3.44120667E+01 -1.09732681E+00  7.25465978E+00
  29   29   29     Br   35  --   2.36572095E+02  3.37259336E+01  3.11558610E-02  7.23674389E+00
  30   30   30     Br   35  --   2.71350397E+02  3.44679655E+01  6.01349337E-01  7.28962853E+00
  31   31   31     Br   35  --   2.93508966E+02  3.47583032E+01  5.32412518E-01  7.33658962E+00
  32   32   32     Br   35  --   2.62988302E+02  3.86297169E+01  3.72025714E+00  7.50430628E+00
------------------------------------------------------------------------------------------------
  Sum                            5.49936499E+03  6.88352224E+02 -1.35447209E-12  1.96000001E+02
```

critic2 took 13.0 s, reading the grids included, with 16 threads (AMD EPYC).

The basins hold 196.000 of the cell's 196 valence electrons, and fill 814.92 of its 814.92 Å³. An atom's charge is the valence count that the calculation gives it, less the electrons N in its basin. Its radius is that of a sphere of the basin's volume.

| Site | Atoms | Fractional position | Valence | N | Charge (e) | Volume (Å³) | Radius (Å) |
| --- | --- | --- | --- | --- | --- | --- | --- |
| K1 | 1 | 0.492 0.132 0.836 | 9 | 8.114 | +0.886 | 21.35 | 1.72 |
| K2 | 1 | 0.149 0.257 0.129 | 9 | 8.132 | +0.868 | 21.68 | 1.73 |
| Se1 | 1 | 0.736 0.975 0.172 | 6 | 5.769 | +0.231 | 29.12 | 1.91 |
| Se2 | 1 | 0.127 0.894 0.921 | 6 | 5.845 | +0.155 | 28.88 | 1.90 |
| Se3 | 1 | 0.029 0.240 0.827 | 6 | 4.095 | +1.905 | 18.62 | 1.64 |
| Se4 | 1 | 0.162 0.203 0.457 | 6 | 4.312 | +1.688 | 18.49 | 1.64 |
| Se5 | 1 | 0.956 0.985 0.588 | 6 | 4.035 | +1.965 | 17.35 | 1.61 |
| Se6 | 1 | 0.359 0.648 0.956 | 6 | 6.048 | -0.048 | 34.88 | 2.03 |
| Se7 | 1 | 0.166 0.751 0.043 | 6 | 5.882 | +0.118 | 29.24 | 1.91 |
| Se8 | 1 | 0.643 0.847 0.973 | 6 | 5.932 | +0.068 | 30.75 | 1.94 |
| Se9 | 1 | 0.650 0.508 0.119 | 6 | 5.803 | +0.197 | 30.84 | 1.95 |
| Se10 | 1 | 0.817 0.398 0.207 | 6 | 5.732 | +0.268 | 29.41 | 1.91 |
| Br1 | 1 | 0.980 0.894 0.272 | 7 | 7.325 | -0.325 | 38.10 | 2.09 |
| Br2 | 1 | 0.892 0.735 0.737 | 7 | 7.255 | -0.255 | 40.82 | 2.14 |
| Br3 | 1 | 0.664 0.478 0.908 | 7 | 7.237 | -0.237 | 35.06 | 2.03 |
| Br4 | 1 | 0.311 0.411 0.629 | 7 | 7.290 | -0.290 | 40.21 | 2.13 |
| Br5 | 1 | 0.153 0.577 0.273 | 7 | 7.337 | -0.337 | 43.49 | 2.18 |
| Br6 | 1 | 0.486 0.132 0.145 | 7 | 7.504 | -0.504 | 38.97 | 2.10 |
| N1 | 1 | 0.640 0.628 0.441 | 5 | 4.997 | +0.003 | 20.79 | 1.71 |
| N2 | 1 | 0.419 0.848 0.683 | 5 | 5.054 | -0.054 | 18.18 | 1.63 |
| N3 | 1 | 0.380 0.749 0.615 | 5 | 4.969 | +0.031 | 21.52 | 1.73 |
| N4 | 1 | 0.549 0.517 0.403 | 5 | 5.032 | -0.032 | 18.70 | 1.65 |
| N5 | 1 | 0.782 0.368 0.559 | 5 | 4.960 | +0.040 | 22.37 | 1.75 |
| N6 | 1 | 0.458 0.010 0.428 | 5 | 5.006 | -0.006 | 19.37 | 1.67 |
| N7 | 1 | 0.510 0.925 0.419 | 5 | 5.019 | -0.019 | 19.05 | 1.66 |
| N8 | 1 | 0.721 0.308 0.622 | 5 | 5.059 | -0.059 | 19.48 | 1.67 |
| O1 | 1 | 0.218 0.218 0.901 | 6 | 7.092 | -1.092 | 17.50 | 1.61 |
| O2 | 1 | 0.879 0.223 0.918 | 6 | 7.093 | -1.093 | 20.10 | 1.69 |
| O3 | 1 | 0.070 0.257 0.347 | 6 | 7.008 | -1.008 | 18.78 | 1.65 |
| O4 | 1 | 0.880 0.051 0.713 | 6 | 7.012 | -1.012 | 17.00 | 1.60 |
| O5 | 1 | 0.190 0.032 0.631 | 6 | 7.057 | -1.057 | 19.72 | 1.68 |
| O6 | 1 | 0.950 0.125 0.510 | 6 | 6.995 | -0.995 | 15.12 | 1.53 |

For an error bar the charges were found again in r²SCAN with lighter settings: 500 eV, a 2×2×1 mesh, a grid of 90×128×144 points and no rVV10.

```
* Integrated atomic properties
# Integrable properties 1 to 4
# Id   cp   ncp   Name  Z   mult     Volume            Pop             Lap          electrons
  1    1    1      N    7   --   1.40690445E+02  6.97047440E+00  1.24373978E-01  5.01833329E+00
  2    2    2      N    7   --   1.22693560E+02  7.01030763E+00  5.53939912E-01  5.04532839E+00
  3    3    3      N    7   --   1.45630035E+02  6.96034277E+00  4.90059264E-03  4.97698977E+00
  4    4    4      N    7   --   1.26008727E+02  7.00987868E+00 -5.28071537E-01  5.01127054E+00
  5    5    5      N    7   --   1.51326531E+02  6.95507096E+00 -5.79047690E-02  4.98075401E+00
  6    6    6      N    7   --   1.30253810E+02  6.98494824E+00  3.96540155E-01  4.99917668E+00
  7    7    7      N    7   --   1.28768600E+02  7.00075378E+00 -2.82543278E-01  5.02440379E+00
  8    8    8      N    7   --   1.31123862E+02  7.00039806E+00 -1.54379310E+00  5.03667161E+00
  9    9    9      O    8   --   1.17882284E+02  9.09207688E+00  8.16564585E-02  7.08832507E+00
  10   10   10     O    8   --   1.35348247E+02  9.06909172E+00  5.97648963E-02  7.08949697E+00
  11   11   11     O    8   --   1.26879420E+02  9.05239100E+00 -1.32854509E+00  7.00673212E+00
  12   12   12     O    8   --   1.14644770E+02  8.96933040E+00 -2.51289174E+00  7.01285545E+00
  13   13   13     O    8   --   1.32708124E+02  9.26115299E+00  6.85555855E-01  7.05256818E+00
  14   14   14     O    8   --   1.02116451E+02  8.94275176E+00  1.62381396E+00  6.99629459E+00
  15   15   15     K    19  --   1.44197273E+02  1.76107523E+01  8.67440641E-01  8.11364058E+00
  16   16   16     K    19  --   1.46497753E+02  1.72627913E+01  5.79650245E-01  8.13136087E+00
  17   17   17     Se   34  --   1.96186951E+02  3.30009732E+01  6.17937133E-01  5.76938036E+00
  18   18   18     Se   34  --   1.94614259E+02  3.22293601E+01  1.55467224E+00  5.84415700E+00
  19   19   19     Se   34  --   1.25873387E+02  3.09042222E+01 -3.92081561E-01  4.09983729E+00
  20   20   20     Se   34  --   1.24842613E+02  3.09831290E+01 -5.91356151E-01  4.31517222E+00
  21   21   21     Se   34  --   1.17304106E+02  3.25582639E+01 -5.76851034E-01  4.03897276E+00
  22   22   22     Se   34  --   2.35395847E+02  3.26229721E+01  1.89601833E-01  6.04821569E+00
  23   23   23     Se   34  --   1.97033306E+02  3.55229144E+01  1.00408196E+00  5.88165580E+00
  24   24   24     Se   34  --   2.07558052E+02  3.25814819E+01 -2.80565348E+00  5.93202403E+00
  25   25   25     Se   34  --   2.08077681E+02  3.23779180E+01  1.32044336E+00  5.80348401E+00
  26   26   26     Se   34  --   1.98268396E+02  3.24144923E+01  3.80893550E-01  5.73202805E+00
  27   27   27     Br   35  --   2.57200736E+02  3.42968277E+01  2.09056867E+00  7.32527542E+00
  28   28   28     Br   35  --   2.75685555E+02  3.85339309E+01  1.43719725E+00  7.25550579E+00
  29   29   29     Br   35  --   2.36663123E+02  3.47873054E+01 -1.32351350E+00  7.23699044E+00
  30   30   30     Br   35  --   2.71307436E+02  3.38649031E+01  1.59291723E+00  7.29007891E+00
  31   31   31     Br   35  --   2.93422116E+02  3.45167261E+01 -1.12794498E+00  7.33716680E+00
  32   32   32     Br   35  --   2.63161530E+02  3.66929034E+01 -2.09479969E+00  7.50585517E+00
------------------------------------------------------------------------------------------------
  Sum                            5.49936499E+03  6.83040837E+02 -4.22728519E-12  1.96000002E+02
```

critic2 took 4.2 s, reading the grids included, with 16 threads (Intel(R) Xeon(R) Processor).

Then they were found with those settings in the hybrid HSE06.

```
       N       E                     dE             d eps       ncg     rms          rms(c)
DAV:   1    -0.202555499298E+03   -0.20256E+03   -0.27479E+00  1056   0.701E+00    0.134E+00
DAV:   2    -0.202611226836E+03   -0.55728E-01   -0.37057E-01  1616   0.283E+00    0.125E+00
DAV:   3    -0.202606112762E+03    0.51141E-02   -0.19240E-02  1496   0.546E-01    0.960E-01
DAV:   4    -0.202602526925E+03    0.35858E-02   -0.59402E-03  1436   0.265E-01    0.731E-01
DAV:   5    -0.202600916806E+03    0.16101E-02   -0.16993E-03   920   0.172E-01    0.547E-01
DAV:   6    -0.202600106249E+03    0.81056E-03   -0.87139E-04   676   0.155E-01    0.410E-01
DAV:   7    -0.202599698963E+03    0.40729E-03   -0.66044E-04   580   0.172E-01    0.306E-01
DAV:   8    -0.202599508399E+03    0.19056E-03   -0.60215E-04   548   0.163E-01    0.229E-01
DAV:   9    -0.202599432833E+03    0.75566E-04   -0.52726E-04   552   0.158E-01    0.170E-01
DAV:  10    -0.202599412705E+03    0.20128E-04   -0.44312E-04   544   0.144E-01    0.126E-01
DAV:  11    -0.202599416546E+03   -0.38411E-05   -0.34752E-04   544   0.132E-01    0.929E-02
DAV:  12    -0.202599427949E+03   -0.11403E-04   -0.26228E-04   544   0.114E-01    0.685E-02
DAV:  13    -0.202599439930E+03   -0.11981E-04   -0.19086E-04   544   0.996E-02    0.497E-02
DAV:  14    -0.202599449781E+03   -0.98507E-05   -0.13606E-04   544   0.836E-02
   1 F= -.20259945E+03 E0= -.20259945E+03  d E =-.363447E-23
```

```
* Integrated atomic properties
# Integrable properties 1 to 4
# Id   cp   ncp   Name  Z   mult     Volume            Pop             Lap          electrons
  1    1    1      N    7   --   1.41024833E+02  6.96999679E+00  1.09965347E-01  5.01855347E+00
  2    2    2      N    7   --   1.22639777E+02  7.00579199E+00  5.53889041E-01  5.04107904E+00
  3    3    3      N    7   --   1.46096760E+02  6.96312661E+00 -6.83194354E-02  4.98034320E+00
  4    4    4      N    7   --   1.26168273E+02  7.00906290E+00 -4.79251399E-01  5.01103025E+00
  5    5    5      N    7   --   1.51683465E+02  6.95403621E+00 -1.15937778E-01  4.98037430E+00
  6    6    6      N    7   --   1.30324028E+02  6.98466623E+00  3.86162848E-01  4.99913806E+00
  7    7    7      N    7   --   1.28981550E+02  7.00004487E+00 -2.52889738E-01  5.02401015E+00
  8    8    8      N    7   --   1.31476385E+02  7.00125476E+00 -1.52683963E+00  5.03797414E+00
  9    9    9      O    8   --   1.18268529E+02  9.11049060E+00  9.03681508E-02  7.10625208E+00
  10   10   10     O    8   --   1.35849286E+02  9.08681788E+00  1.21683966E-01  7.10667786E+00
  11   11   11     O    8   --   1.27411177E+02  9.07421891E+00 -1.35223696E+00  7.02841335E+00
  12   12   12     O    8   --   1.15131409E+02  8.99675037E+00 -2.42185867E+00  7.03976188E+00
  13   13   13     O    8   --   1.33150268E+02  9.28067777E+00  7.30096886E-01  7.07197740E+00
  14   14   14     O    8   --   1.02476463E+02  8.97010145E+00  1.67234135E+00  7.02317310E+00
  15   15   15     K    19  --   1.44321334E+02  1.76100444E+01  9.11824599E-01  8.11267951E+00
  16   16   16     K    19  --   1.46608063E+02  1.72622462E+01  4.99955521E-01  8.13043419E+00
  17   17   17     Se   34  --   1.95305622E+02  3.29762503E+01  1.23948097E+00  5.74465081E+00
  18   18   18     Se   34  --   1.94089483E+02  3.22117990E+01  1.55639933E+00  5.82655452E+00
  19   19   19     Se   34  --   1.24355740E+02  3.08576195E+01 -3.50921434E-01  4.05364618E+00
  20   20   20     Se   34  --   1.23577310E+02  3.09367662E+01 -4.81867589E-01  4.26953554E+00
  21   21   21     Se   34  --   1.15935371E+02  3.25117115E+01 -7.09790664E-01  3.99334622E+00
  22   22   22     Se   34  --   2.35572050E+02  3.26249040E+01  2.29628700E-01  6.04994297E+00
  23   23   23     Se   34  --   1.97017118E+02  3.55230644E+01  9.97906093E-01  5.88143260E+00
  24   24   24     Se   34  --   2.07524975E+02  3.25819166E+01 -2.75977934E+00  5.93205115E+00
  25   25   25     Se   34  --   2.07511781E+02  3.23643008E+01  9.54087046E-01  5.78967288E+00
  26   26   26     Se   34  --   1.97582088E+02  3.23955888E+01  4.81495558E-01  5.71304518E+00
  27   27   27     Br   35  --   2.57669988E+02  3.43139700E+01  2.06838281E+00  7.34198422E+00
  28   28   28     Br   35  --   2.75854556E+02  3.85461188E+01  1.37757253E+00  7.26783802E+00
  29   29   29     Br   35  --   2.36635866E+02  3.47936818E+01 -1.25966013E+00  7.24304349E+00
  30   30   30     Br   35  --   2.71069180E+02  3.38673558E+01  1.59764377E+00  7.29353495E+00
  31   31   31     Br   35  --   2.93619631E+02  3.45287849E+01 -1.07150168E+00  7.34889144E+00
  32   32   32     Br   35  --   2.64432625E+02  3.67274405E+01 -2.72803008E+00  7.53895953E+00
------------------------------------------------------------------------------------------------
  Sum                            5.49936499E+03  6.83040601E+02 -5.06972242E-12  1.96000002E+02
```

The error bar is the root of the sum of the squares of the two changes in each element's mean. It covers the settings and the choice between these two functionals, and not the choice of how to divide space.

| Element | First run (e) | Lighter settings (e) | HSE06 (e) | ± |
| --- | --- | --- | --- | --- |
| K | +0.877 | +0.878 | +0.878 | 0.001 |
| Se | +0.655 | +0.653 | +0.675 | 0.021 |
| Br | -0.324 | -0.325 | -0.339 | 0.014 |
| N | -0.012 | -0.012 | -0.012 | 0.000 |
| O | -1.043 | -1.041 | -1.063 | 0.022 |

Hirshfeld's rule divides space otherwise. It shares the density at each point among the atoms in proportion to their free, neutral densities, and usually gives smaller charges. Here it was applied to the smooth valence density of the first run.

```
* Integrated atomic properties
# Integrable properties 1 to 4
# Id   cp   ncp   Name  Z   mult     Volume            Pop             Lap          electrons
  1    1    1      N    7   --   1.38207369E+02  6.98523354E+00 -6.41651092E-02  5.00318199E+00
  2    2    2      N    7   --   1.19535511E+02  6.98789735E+00 -1.63259695E-01  4.99065487E+00
  3    3    3      N    7   --   1.45954103E+02  6.98191998E+00 -2.60056038E-02  4.99133232E+00
  4    4    4      N    7   --   1.23251746E+02  6.99049197E+00 -1.21273606E-01  4.99735864E+00
  5    5    5      N    7   --   1.50074367E+02  6.99304063E+00 -7.42711732E-03  4.99180358E+00
  6    6    6      N    7   --   1.27339102E+02  6.99658321E+00 -6.68957659E-02  4.99835241E+00
  7    7    7      N    7   --   1.27481704E+02  7.00902811E+00 -6.22224396E-02  5.00674592E+00
  8    8    8      N    7   --   1.24269098E+02  6.99078207E+00 -1.47783336E-01  4.99587930E+00
  9    9    9      O    8   --   7.90124224E+01  8.38106553E+00 -1.76308882E+00  6.31979198E+00
  10   10   10     O    8   --   8.60867938E+01  8.32433344E+00 -1.73133811E+00  6.32137227E+00
  11   11   11     O    8   --   8.63597352E+01  8.28531089E+00 -1.62453855E+00  6.27177865E+00
  12   12   12     O    8   --   7.70193751E+01  8.23092277E+00 -2.01794923E+00  6.22613912E+00
  13   13   13     O    8   --   8.78752000E+01  8.33984950E+00 -1.64480796E+00  6.30546460E+00
  14   14   14     O    8   --   7.36951848E+01  8.33738273E+00 -1.99367809E+00  6.21756799E+00
  15   15   15     K    19  --   2.55965717E+02  1.86957203E+01  2.16619963E+00  8.81158319E+00
  16   16   16     K    19  --   2.62172634E+02  2.01245319E+01  1.97977311E+00  8.82065964E+00
  17   17   17     Se   34  --   2.02670481E+02  3.53684846E+01  2.73198243E-01  5.89775731E+00
  18   18   18     Se   34  --   1.93919682E+02  3.54696046E+01  1.37053390E-01  5.90685943E+00
  19   19   19     Se   34  --   1.85569427E+02  3.21937692E+01  3.10421038E+00  5.57496850E+00
  20   20   20     Se   34  --   1.81981007E+02  3.22668494E+01  2.57857149E+00  5.55215923E+00
  21   21   21     Se   34  --   1.84125057E+02  3.34302641E+01  3.27937519E+00  5.54509696E+00
  22   22   22     Se   34  --   2.25636641E+02  3.34710570E+01 -4.04239701E-02  6.00504298E+00
  23   23   23     Se   34  --   2.05925247E+02  3.35367593E+01  1.38782156E-01  5.95057391E+00
  24   24   24     Se   34  --   2.06334554E+02  3.28119145E+01  9.65406784E-03  5.93261718E+00
  25   25   25     Se   34  --   2.11690390E+02  3.27319798E+01  1.59992048E-01  5.89526439E+00
  26   26   26     Se   34  --   2.09372927E+02  3.27269432E+01  2.80044918E-01  5.86021383E+00
  27   27   27     Br   35  --   2.32159800E+02  3.48200021E+01 -4.27732348E-01  7.10725336E+00
  28   28   28     Br   35  --   2.51619991E+02  3.42325854E+01 -3.26650094E-01  7.07412331E+00
  29   29   29     Br   35  --   2.17776804E+02  3.35226703E+01 -4.13519501E-01  7.03428001E+00
  30   30   30     Br   35  --   2.48501370E+02  3.42776327E+01 -3.18971130E-01  7.09869758E+00
  31   31   31     Br   35  --   2.59042551E+02  3.45373682E+01 -4.29818051E-01  7.11647404E+00
  32   32   32     Br   35  --   2.18738993E+02  3.83002462E+01 -7.15306098E-01  7.17895220E+00
------------------------------------------------------------------------------------------------
  Sum                            5.49936499E+03  6.88352224E+02  2.11916040E-11  1.96000001E+02
```

critic2 took 27.0 s, reading the grids included, with 16 threads (AMD EPYC).

| Element | Valence | Mean N | Hirshfeld charge (e) | Bader charge (e) |
| --- | --- | --- | --- | --- |
| K | 9 | 8.816 | +0.184 | +0.877 |
| Se | 6 | 5.812 | +0.188 | +0.655 |
| Br | 7 | 7.102 | -0.102 | -0.324 |
| N | 5 | 4.997 | +0.003 | -0.012 |
| O | 6 | 6.277 | -0.277 | -1.043 |

The nominal charges are oxidation states that were assumed with the composition, and not calculated, so they need not be this structure's. Against them the mean Bader charges are K +0.88 for +1 (88%), Se +0.65 for +4 (16%), Br -0.32 for -1 (32%), N -0.01 for -3 (0%) and O -1.04 for -2 (52%).

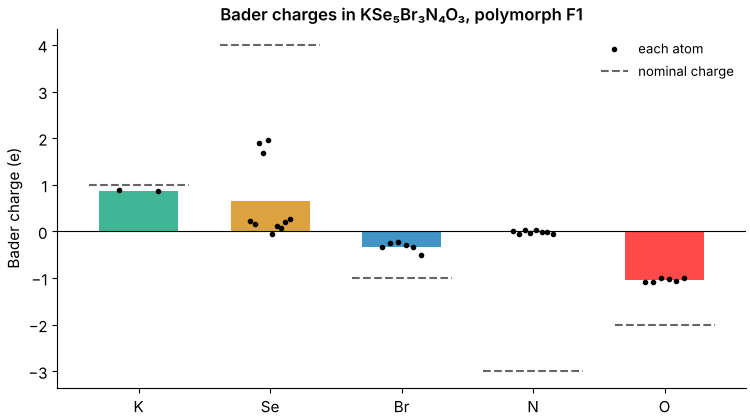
The Bader charge of each atom (dots) and each element's mean (bars), with the assumed nominal charges (dashed).

Neighbours are pairs with no third atom in the sphere that they span, and within 1.2 times either atom's nearest distance, with each distance scaled by the two covalent radii. A contact with under a fifth of the density of the densest one between the same elements is left out, as is one whose line dips twice. Along each pair's straight line the density of all electrons was interpolated, and its least value found. That lies close to the bond critical point of an unbent bond. It is low where closed shells touch, and higher where electrons are shared. Its place divides the distance into two radii.

| Pair | Distance (Å) | In the cell | Least density (e/Å³) | First radius (Å) | Second radius (Å) |
| --- | --- | --- | --- | --- | --- |
| N2–N3 | 1.097 | 1 | 4.810 | 0.55 | 0.55 |
| N1–N4 | 1.098 | 1 | 4.803 | 0.55 | 0.55 |
| N5–N8 | 1.098 | 1 | 4.809 | 0.55 | 0.55 |
| N6–N7 | 1.098 | 1 | 4.806 | 0.55 | 0.55 |
| Se4–O3 | 1.620 | 1 | 1.693 | 0.78 | 0.84 |
| Se5–O5 | 1.630 | 1 | 1.668 | 0.78 | 0.85 |
| Se3–O1 | 1.646 | 1 | 1.606 | 0.79 | 0.86 |
| Se3–O2 | 1.648 | 1 | 1.605 | 0.79 | 0.86 |
| Se5–O4 | 1.734 | 1 | 1.333 | 0.83 | 0.90 |
| Se4–O6 | 1.789 | 1 | 1.189 | 0.86 | 0.93 |
| Se5–O6 | 1.880 | 1 | 0.987 | 0.92 | 0.96 |
| Se3–O4 | 1.982 | 1 | 0.780 | 0.97 | 1.01 |
| Se10–Se9 | 2.239 | 1 | 0.824 | 1.12 | 1.12 |
| Se1–Se8 | 2.262 | 1 | 0.791 | 1.13 | 1.13 |
| Se2–Se7 | 2.294 | 1 | 0.755 | 1.15 | 1.15 |
| Se6–Se7 | 2.346 | 1 | 0.694 | 1.17 | 1.17 |
| Se6–Se8 | 2.388 | 1 | 0.646 | 1.19 | 1.19 |
| Se9–Br3 | 2.388 | 1 | 0.626 | 1.15 | 1.24 |
| Se2–Br2 | 2.403 | 1 | 0.608 | 1.15 | 1.25 |
| Se4–Br4 | 2.429 | 1 | 0.610 | 1.17 | 1.26 |
| Se10–Br5 | 2.482 | 1 | 0.525 | 1.19 | 1.29 |
| Se1–Br1 | 2.497 | 1 | 0.508 | 1.17 | 1.32 |
| K2–O3 | 2.647 | 1 | 0.127 | 1.35 | 1.30 |
| K1–O1 | 2.684 | 1 | 0.116 | 1.37 | 1.32 |
| K1–O2 | 2.686 | 1 | 0.120 | 1.37 | 1.32 |
| K2–O1 | 2.705 | 1 | 0.122 | 1.38 | 1.33 |
| K1–O5 | 2.725 | 1 | 0.102 | 1.39 | 1.34 |
| K2–O2 | 2.756 | 1 | 0.109 | 1.41 | 1.35 |
| K1–N2 | 2.997 | 1 | 0.060 | 1.50 | 1.50 |
| K2–Br6 | 3.247 | 1 | 0.076 | 1.49 | 1.75 |
| K1–Br3 | 3.324 | 1 | 0.066 | 1.53 | 1.79 |
| K2–Br5 | 3.474 | 1 | 0.050 | 1.56 | 1.91 |
| K1–Br6 | 3.509 | 1 | 0.047 | 1.58 | 1.93 |
| K1–Se2 | 3.447 | 1 | 0.051 | 1.55 | 1.90 |
| K2–Se10 | 3.491 | 1 | 0.045 | 1.61 | 1.89 |
| K2–Se1 | 3.683 | 1 | 0.037 | 1.62 | 2.06 |

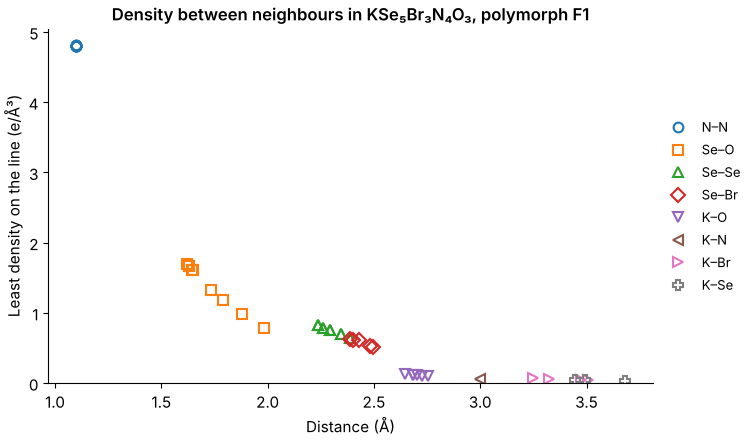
The least electron density on the straight line between each pair of neighbours, against their distance.

This is the density in e/Å³ along the densest contact of each pair of elements, against the share of the way from the first atom to the second.

| Share | N–N, 1.10 Å | Se–O, 1.62 Å | Se–Se, 2.24 Å | Se–Br, 2.39 Å | K–O, 2.65 Å | K–N, 3.00 Å | K–Br, 3.25 Å | K–Se, 3.45 Å |
| --- | --- | --- | --- | --- | --- | --- | --- | --- |
| 0.15 | 23.7 | 84.3 | 34.4 | 26.8 | 5.02 | 4.29 | 3.93 | 3.67 |
| 0.20 | 9.46 | 39.2 | 9.68 | 6.99 | 3.55 | 2.84 | 2.34 | 1.99 |
| 0.25 | 6.04 | 15.7 | 3.18 | 2.33 | 2.23 | 1.52 | 1.12 | 0.876 |
| 0.30 | 5.25 | 6.45 | 1.58 | 1.22 | 1.22 | 0.723 | 0.49 | 0.358 |
| 0.35 | 5.03 | 3.15 | 1.12 | 0.865 | 0.627 | 0.33 | 0.214 | 0.148 |
| 0.40 | 4.91 | 2.05 | 0.942 | 0.709 | 0.32 | 0.152 | 0.107 | 0.0712 |
| 0.45 | 4.84 | 1.73 | 0.853 | 0.637 | 0.178 | 0.0804 | 0.0769 | 0.0515 |
| 0.50 | 4.81 | 1.71 | 0.824 | 0.633 | 0.129 | 0.0604 | 0.0886 | 0.0615 |
| 0.55 | 4.83 | 1.87 | 0.856 | 0.696 | 0.141 | 0.0746 | 0.135 | 0.0967 |
| 0.60 | 4.91 | 2.17 | 0.948 | 0.83 | 0.215 | 0.126 | 0.227 | 0.168 |
| 0.65 | 5.02 | 2.63 | 1.13 | 1.05 | 0.376 | 0.236 | 0.39 | 0.295 |
| 0.70 | 5.24 | 3.31 | 1.59 | 1.41 | 0.705 | 0.459 | 0.665 | 0.514 |
| 0.75 | 6.04 | 4.19 | 3.19 | 2.34 | 1.36 | 0.91 | 1.1 | 0.871 |
| 0.80 | 9.43 | 5.25 | 9.68 | 6.35 | 2.59 | 1.75 | 1.9 | 1.56 |
| 0.85 | 23.7 | 7.29 | 34.4 | 25.7 | 4.65 | 3.12 | 5.84 | 4.79 |

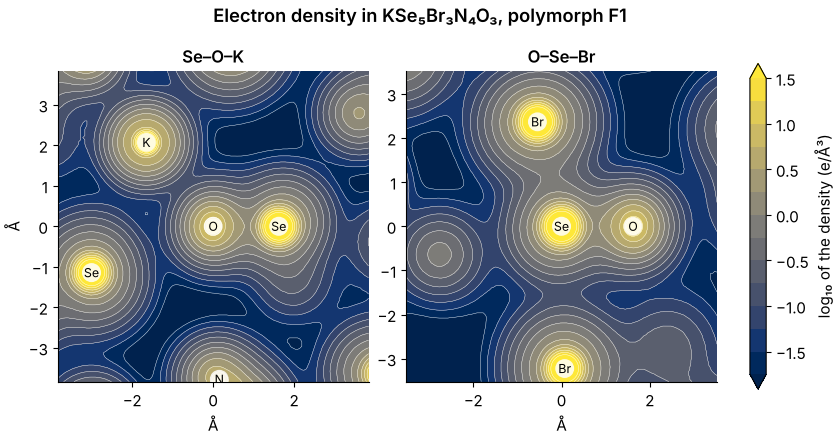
The density of all electrons in planes through Se–O–K and O–Se–Br, with contours a quarter of a decade apart. Atoms within 0.35 Å of a plane are labelled.

The electron localisation function, ELF, is near 1 where electrons pair, 0.5 in a uniform gas, and near 0 between closed shells. It was found from the smooth valence orbitals on a grid of 48×64×70 points, so it is only qualitative near a nucleus, and means nothing inside the cores. These are its values along the same lines.

| Share | N–N | Se–O | Se–Se | Se–Br | K–O | K–N | K–Br | K–Se |
| --- | --- | --- | --- | --- | --- | --- | --- | --- |
| 0.25 | 0.50 | 0.58 | 0.66 | 0.67 | 0.87 | 0.87 | 0.85 | 0.84 |
| 0.30 | 0.65 | 0.64 | 0.72 | 0.71 | 0.85 | 0.82 | 0.73 | 0.69 |
| 0.35 | 0.77 | 0.69 | 0.76 | 0.72 | 0.74 | 0.67 | 0.37 | 0.29 |
| 0.40 | 0.83 | 0.72 | 0.77 | 0.71 | 0.45 | 0.27 | 0.07 | 0.04 |
| 0.45 | 0.86 | 0.75 | 0.77 | 0.69 | 0.12 | 0.04 | 0.03 | 0.02 |
| 0.50 | 0.87 | 0.76 | 0.77 | 0.70 | 0.03 | 0.02 | 0.10 | 0.09 |
| 0.55 | 0.86 | 0.77 | 0.78 | 0.72 | 0.07 | 0.06 | 0.44 | 0.50 |
| 0.60 | 0.83 | 0.78 | 0.78 | 0.75 | 0.29 | 0.48 | 0.73 | 0.83 |
| 0.65 | 0.77 | 0.76 | 0.77 | 0.76 | 0.65 | 0.90 | 0.83 | 0.91 |
| 0.70 | 0.66 | 0.71 | 0.73 | 0.74 | 0.81 | 0.95 | 0.87 | 0.94 |
| 0.75 | 0.50 | 0.63 | 0.68 | 0.69 | 0.86 | 0.96 | 0.88 | 0.95 |

| Pair | Mean ELF where the density is least |
| --- | --- |
| N–N | 0.87 |
| Se–O | 0.72 |
| Se–Se | 0.77 |
| Se–Br | 0.66 |
| K–O | 0.03 |
| K–N | 0.02 |
| K–Br | 0.02 |
| K–Se | 0.02 |

Its maxima above 0.6 that lie over 0.45 Å from every nucleus mark bonding pairs, lone pairs, or the closed outer shell of an anion or a cation. One this close to a heavy atom can lie inside its core. In a void with almost no density the function is unreliable. Those over 0.5 Å beyond the nearest atom's covalent radius aren't listed. This is the highest beside each site.

| Nearest site | ELF | Fractional position | Distance (Å) | Next nearest | Its distance (Å) |
| --- | --- | --- | --- | --- | --- |
| Se5 | 0.98 | 0.875 0.906 0.543 | 0.85 | O4 | 2.22 |
| Se3 | 0.98 | 0.042 0.297 0.786 | 0.83 | O2 | 2.19 |
| Se4 | 0.98 | 0.250 0.172 0.457 | 0.84 | O3 | 2.23 |
| N5 | 0.97 | 0.812 0.406 0.514 | 0.73 | N8 | 1.82 |
| N3 | 0.97 | 0.354 0.688 0.571 | 0.68 | N2 | 1.78 |
| N6 | 0.97 | 0.417 0.062 0.429 | 0.73 | N7 | 1.82 |
| Se2 | 0.97 | 0.229 0.922 0.886 | 0.91 | K1 | 2.65 |
| N4 | 0.97 | 0.500 0.438 0.386 | 0.76 | N1 | 1.85 |
| N7 | 0.97 | 0.542 0.875 0.414 | 0.65 | N6 | 1.75 |
| N2 | 0.97 | 0.438 0.906 0.729 | 0.68 | N3 | 1.78 |
| Se1 | 0.96 | 0.646 0.938 0.214 | 0.92 | N7 | 2.69 |
| N8 | 0.96 | 0.667 0.266 0.657 | 0.72 | N5 | 1.82 |
| N1 | 0.96 | 0.708 0.703 0.471 | 0.76 | N4 | 1.85 |
| Se9 | 0.96 | 0.729 0.594 0.143 | 0.86 | Se10 | 2.59 |
| Se10 | 0.96 | 0.833 0.344 0.143 | 0.89 | Se9 | 2.60 |
| Se7 | 0.96 | 0.062 0.688 0.029 | 0.80 | Se2 | 2.65 |
| Se6 | 0.96 | 0.312 0.625 0.871 | 0.92 | Se8 | 2.67 |
| Se8 | 0.95 | 0.729 0.812 0.971 | 0.85 | Se1 | 2.57 |
| Br3 | 0.92 | 0.771 0.531 0.914 | 0.79 | Se9 | 2.66 |
| Br2 | 0.92 | 0.792 0.734 0.757 | 0.82 | Se2 | 2.66 |
| Br1 | 0.92 | 0.917 0.844 0.314 | 0.86 | Se1 | 2.81 |
| Br5 | 0.92 | 0.167 0.625 0.343 | 0.83 | Se10 | 2.84 |
| Br4 | 0.92 | 0.271 0.469 0.600 | 0.86 | Se4 | 2.74 |
| Br6 | 0.90 | 0.458 0.125 0.214 | 0.86 | N6 | 2.92 |
| O6 | 0.90 | 0.875 0.109 0.471 | 0.61 | Se4 | 2.10 |
| O4 | 0.89 | 0.792 0.031 0.700 | 0.61 | Se5 | 2.02 |
| O2 | 0.89 | 0.812 0.234 0.900 | 0.58 | Se3 | 1.94 |
| O1 | 0.89 | 0.271 0.219 0.871 | 0.56 | Se3 | 1.92 |
| O3 | 0.88 | 0.000 0.266 0.357 | 0.59 | Se4 | 1.90 |
| O5 | 0.88 | 0.208 0.984 0.600 | 0.62 | Se5 | 1.90 |
| K1 | 0.88 | 0.542 0.188 0.886 | 0.68 | O2 | 2.40 |
| K2 | 0.88 | 0.104 0.188 0.100 | 0.68 | O1 | 2.58 |

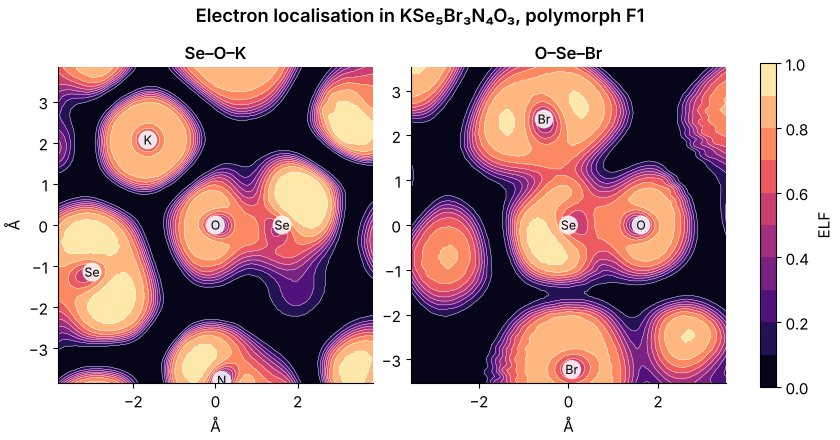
The electron localisation function of the valence electrons in planes through Se–O–K and O–Se–Br. Atoms within 0.35 Å of a plane are labelled, and values inside their cores mean nothing. Any specks or ragged edges where the density is low are numerical noise.

VASP averages an electron's electrostatic energy in the smooth density over a small sphere round each nucleus. Between atoms of one element, a lower energy tends to bind the core electrons more tightly. It isn't a core level, which also feels exchange and correlation, and the true shape of the atom's own shells inside its sphere. So calculated core levels can split by more or less. These are VASP's values in eV, with the atoms in order of atomic number.

```
 average (electrostatic) potential at core
       1-128.0354       2-128.0079       3-127.9612       4-128.0691       5-128.0344
       6-127.9466       7-127.9444       8-128.0621       9-123.0847      10-123.0865
      11-123.9195      12-124.3563      13-123.5480      14-124.8000      15 -84.5088
      16 -84.7316      17 -62.7746      18 -62.6963      19 -64.2850      20 -65.0649
      21 -64.9919      22 -62.2718      23 -62.4751      24 -62.5598      25 -62.8641
      26 -62.8934      27 -69.6104      28 -69.8235      29 -69.8669      30 -69.6474
      31 -69.3652      32 -68.9450
```

| Site | Energy at the core (eV) | Below the element's mean (eV) | Madelung potential of the Bader charges (V) | Of the nominal charges (V) |
| --- | --- | --- | --- | --- |
| K1 | -84.509 | -0.11 | -7.64 | -9.32 |
| K2 | -84.732 | +0.11 | -6.95 | +9.06 |
| Se1 | -62.775 | -0.51 | -2.25 | +4.09 |
| Se2 | -62.696 | -0.59 | -1.65 | +6.60 |
| Se3 | -64.285 | +1.00 | -19.82 | -38.36 |
| Se4 | -65.065 | +1.78 | -15.62 | -56.44 |
| Se5 | -64.992 | +1.70 | -18.94 | -62.25 |
| Se6 | -62.272 | -1.02 | +0.54 | +19.50 |
| Se7 | -62.475 | -0.81 | -1.07 | +21.87 |
| Se8 | -62.560 | -0.73 | -0.57 | +20.08 |
| Se9 | -62.864 | -0.42 | -1.33 | +3.38 |
| Se10 | -62.893 | -0.39 | -2.67 | -10.14 |
| Br1 | -69.610 | +0.07 | +2.87 | +20.24 |
| Br2 | -69.823 | +0.28 | +1.54 | +4.57 |
| Br3 | -69.867 | +0.32 | +1.32 | +29.36 |
| Br4 | -69.647 | +0.10 | +3.29 | -13.68 |
| Br5 | -69.365 | -0.18 | +1.84 | +9.34 |
| Br6 | -68.945 | -0.60 | +3.20 | +30.49 |
| N1 | -128.035 | +0.03 | +0.03 | -31.50 |
| N2 | -128.008 | 0.00 | +0.13 | -24.53 |
| N3 | -127.961 | -0.05 | -1.24 | -34.71 |
| N4 | -128.069 | +0.06 | +0.36 | -27.53 |
| N5 | -128.034 | +0.03 | -0.99 | -36.77 |
| N6 | -127.947 | -0.06 | -0.31 | -31.97 |
| N7 | -127.944 | -0.06 | -0.13 | -31.08 |
| N8 | -128.062 | +0.05 | +0.84 | -34.20 |
| O1 | -123.085 | -0.71 | +12.82 | +38.21 |
| O2 | -123.087 | -0.71 | +12.67 | +36.67 |
| O3 | -123.919 | +0.12 | +11.92 | +18.75 |
| O4 | -124.356 | +0.56 | +13.51 | +12.17 |
| O5 | -123.548 | -0.25 | +13.80 | +3.45 |
| O6 | -124.800 | +1.00 | +13.92 | +3.84 |

The Madelung potentials are Ewald sums over point charges at the other nuclei. A higher one binds electrons more tightly, but it leaves out the atom's own charge and the shapes of its neighbours, so it need not follow small shifts. Their energy, E = ½ Σ qV, is -3.17 eV per atom with the Bader charges and 1.30 with the nominal ones.

## Inelastic neutron scattering of polymorph F1

The phonons here are calculated in the learned interatomic potential that was used for the structure search.

A neutron that creates a phonon loses that phonon's energy, so the scattering at each momentum transfer Q maps the spectrum. For one mode of angular frequency ω and eigenvector e, the strength is |Σ b·exp(−Q·U·Q/2)·(Q·e)/√m|²·(n + 1)·ħ/(2ω). Σ runs over the primitive cell's N atoms, b is the natural element's coherent scattering length in pymatgen's table, U the atom's mean square displacement, m its mass and n the mode's occupation. The dynamical matrix is taken at Q with the atoms' positions in its phases, so e already holds the phase factor through which the atoms interfere. S(Q, E) is the sum of the strengths in an energy bin, averaged over the directions of Q, and divided by N and by the bin's width. Modes under 0.1 THz are left out.

Polymorph F1's values are those of ordering F1-1 (P1, 32 atoms) alone. It stands for 100% of the weight at 300 K, which is its own and that of any other orderings that weren't calculated and are assigned to it. It is periodic, so disorder among the sites isn't included.

### Polymorph F1

The phonons are the learned potential's, from a supercell of 1696 atoms. In each of 40 shells of Q, 0.25 1/Å thick, 100 vectors were drawn at random. The table gives S(Q, E) in thousandths of fm² per meV and atom, averaged over ranges of Q in 1/Å. Empty rows are skipped. Below the optical modes the scattering comes from few of the vectors, and is the least sure. Warming fills the low modes, but its thermal factor also weakens every one-phonon line, so the warm spectrum can lie under the cold one at high energies.

| Energy (meV) | 20 K, Q 0 to 2 | 20 K, Q 2 to 4 | 20 K, Q 4 to 6 | 20 K, Q 6 to 8 | 20 K, Q 8 to 10 | 300 K, Q 2 to 10 |
| --- | --- | --- | --- | --- | --- | --- |
| 0.0 to 2.6 | 79.7 | 468.8 | 1105.6 | 1470.1 | 1568.2 | 985.0 |
| 2.6 to 5.2 | 77.6 | 426.5 | 852.5 | 1116.6 | 1117.0 | 403.3 |
| 5.2 to 7.7 | 52.2 | 249.3 | 585.9 | 862.2 | 816.0 | 189.2 |
| 7.7 to 10.3 | 37.8 | 195.6 | 418.6 | 566.8 | 579.7 | 108.0 |
| 10.3 to 12.9 | 40.7 | 188.1 | 384.7 | 519.9 | 467.1 | 64.3 |
| 12.9 to 15.5 | 12.6 | 89.3 | 209.4 | 272.7 | 293.2 | 40.9 |
| 15.5 to 18.1 | 4.4 | 27.4 | 65.1 | 99.4 | 121.5 | 18.5 |
| 18.1 to 20.7 | 0.8 | 7.0 | 16.2 | 27.1 | 36.2 | 5.6 |
| 20.7 to 23.2 | 1.2 | 7.9 | 20.4 | 31.4 | 41.0 | 6.0 |
| 23.2 to 25.8 | 0.1 | 0.3 | 0.8 | 1.0 | 1.3 | 0.2 |
| 25.8 to 28.4 | 2.1 | 12.9 | 32.3 | 54.1 | 67.0 | 7.8 |
| 28.4 to 31.0 | 0.8 | 3.7 | 8.8 | 15.0 | 18.7 | 2.0 |
| 31.0 to 33.6 | 2.3 | 11.0 | 30.8 | 51.4 | 65.3 | 6.5 |
| 33.6 to 36.2 | 1.4 | 5.7 | 17.4 | 29.2 | 38.6 | 4.0 |
| 36.2 to 38.7 | 0.2 | 2.7 | 6.4 | 10.3 | 12.0 | 1.5 |
| 38.7 to 41.3 | 0.3 | 2.4 | 6.1 | 9.6 | 12.8 | 1.3 |
| 41.3 to 43.9 | 0.0 | 0.3 | 0.5 | 0.5 | 0.8 | 0.1 |
| 43.9 to 46.5 | 0.5 | 3.2 | 7.0 | 10.5 | 14.1 | 1.3 |
| 51.6 to 54.2 | 0.4 | 2.5 | 6.3 | 9.4 | 13.1 | 1.4 |
| 56.8 to 59.4 | 0.4 | 2.4 | 5.7 | 9.0 | 12.2 | 1.1 |
| 67.1 to 69.7 | 0.3 | 2.2 | 5.2 | 8.2 | 12.2 | 1.2 |
| 74.9 to 77.5 | 0.3 | 1.8 | 4.5 | 7.5 | 9.4 | 0.8 |
| 87.8 to 90.4 | 0.3 | 1.7 | 3.5 | 6.3 | 7.9 | 0.6 |
| 111.0 to 113.6 | 0.4 | 2.8 | 5.4 | 10.2 | 12.2 | 1.2 |
| 116.2 to 118.8 | 0.2 | 1.3 | 2.4 | 4.8 | 5.7 | 0.5 |
| 118.8 to 121.4 | 0.2 | 1.4 | 2.6 | 4.9 | 6.2 | 0.7 |
| 291.8 to 294.4 | 0.7 | 8.7 | 11.8 | 8.3 | 13.2 | 0.7 |

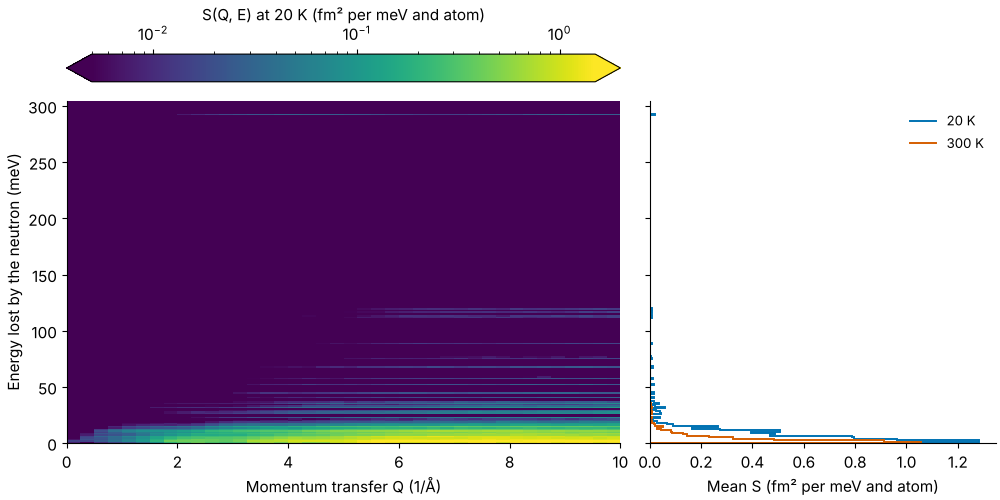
The coherent one-phonon scattering by a powder of F1 at 20 K (left, on a logarithmic scale), and its mean over Q from 2 to 10 1/Å at two temperatures (right). The speckle comes from sampling 100 vectors in each shell of Q.

These are the peaks of the mean spectrum at 20 K. A peak is a bin, 1.29 meV wide, that stands over three combined standard errors above the dip between it and any higher one. The search starts after the first bin that lies wholly above 0.1 THz, and at most the ten highest are listed. The spectrum is highest at 1.9 meV, with S = 1.2838 ±0.0251, but that bin doesn't pass this test, so the table omits it.

| Energy (meV) | THz | S (fm² per meV and atom) | Standard error of S over ten batches of directions |
| --- | --- | --- | --- |
| 8.4 | 2.03 | 0.4873 | ±0.0038 |
| 11.0 | 2.65 | 0.5059 | ±0.0045 |
| 14.8 | 3.59 | 0.2671 | ±0.0024 |
| 22.6 | 5.46 | 0.0411 | ±0.0006 |
| 26.5 | 6.40 | 0.0432 | ±0.0006 |
| 31.6 | 7.65 | 0.0575 | ±0.0009 |
| 35.5 | 8.59 | 0.0352 | ±0.0005 |
| 44.5 | 10.77 | 0.0174 | ±0.0003 |
| 52.3 | 12.64 | 0.0156 | ±0.0002 |
| 292.4 | 70.71 | 0.0209 | ±0.0002 |

### Limits

As a test, six supercells were drawn from the harmonic phonons' own distribution of displacements, with zero-point motion. This is the rms force that the harmonic constants miss in them, as a share of the whole, at the first of 100, 300 and 600 K where it passes 40%. The test's supercell is smaller than the phonons', and has harmonic constants of its own. A large share need not shift an element's mean frequency much.

| T (K) | All atoms of F1 | N | O | K | Se | Br |
| --- | --- | --- | --- | --- | --- | --- |
| 100 | 98% | 100% | 26% | 32% | 24% | 30% |

The bars cover the sampling alone. Incoherent scattering, absorption, scattering by several phonons and the modes' widths are left out, as is which Q and E an instrument can reach. With the force constants interpolated between the supercell's own wave vectors, F1 has imaginary modes down to 0.24i THz, which are left out of any sum that meets them. At q = (1/2, 1/2, 0) in the conventional cell's reciprocal axes, interpolation gives 0.20i THz, and a supercell that holds that wave vector gives 0.23i THz. So the potential has a weak instability there, and values that hang on the lowest modes are unsure. In F1 98% of the rms force at 100 K isn't harmonic, so its values at that temperature and above are rough. No separate long-range electric term is added to the phonons, so the splitting of longitudinal from transverse optical modes is missing at Γ and rough near it.

## Local structure and the atoms' vibrations of polymorph F1

The phonons here are calculated in the learned interatomic potential that was used for the structure search.

Total scattering and X-ray absorption fine structure see distances between atoms, blurred by vibration. Neighbours tend to move together, so the blur is less than their separate motions would give. For two atoms joined by the unit vector d, the mean square relative displacement is σ² = d·U₁·d + d·U₂·d − 2⟨(d·u₁)(d·u₂)⟩, where U is an atom's own mean square displacement and the last term is summed over all the phonons with their phases.

Polymorph F1's values are those of ordering F1-1 (P1, 32 atoms) alone. It stands for 100% of the weight at 300 K, which is its own and that of any other orderings that weren't calculated and are assigned to it. It is periodic, so disorder among the sites isn't included.

### Polymorph F1

The phonons are the learned potential's, from a supercell of 1696 atoms and a mesh of 10×8×6 wave vectors. Distances are those of its static structure, with no thermal expansion.

#### Near contacts

Each row is a set of contacts that symmetry makes equal, in the first shell of its two elements. Two elements are listed if their shortest distance is within 1.25 times the larger of their nearest-neighbour distances. A shell ends at the widest gap in their distances that begins within 1.35 times the shortest. σ² is in Å². The last column is the share of the two atoms' separate motion at 300 K that their moving together removes.

| Pair | Length (Å) | In the primitive cell | σ² at 20 K | σ² at 100 K | σ² at 200 K | σ² at 300 K | σ² at 450 K | σ² at 600 K | Correlation |
| --- | --- | --- | --- | --- | --- | --- | --- | --- | --- |
| N–N | 1.098 | 1 | 0.0010 | 0.0010 | 0.0010 | 0.0010 | 0.0010 | 0.0010 | 100% |
| N–N | 1.098 | 1 | 0.0010 | 0.0010 | 0.0010 | 0.0010 | 0.0010 | 0.0010 | 99% |
| N–N | 1.098 | 1 | 0.0010 | 0.0010 | 0.0010 | 0.0010 | 0.0010 | 0.0010 | 100% |
| N–N | 1.098 | 1 | 0.0010 | 0.0010 | 0.0010 | 0.0010 | 0.0010 | 0.0010 | 100% |
| K–N | 3.009 | 1 | 0.0102 | 0.0177 | 0.0317 | 0.0464 | 0.0687 | 0.0913 | 67% |
| K–O | 2.662 | 1 | 0.0059 | 0.0077 | 0.0118 | 0.0165 | 0.0238 | 0.0313 | 78% |
| K–O | 2.667 | 1 | 0.0061 | 0.0085 | 0.0134 | 0.0189 | 0.0275 | 0.0362 | 79% |
| K–O | 2.679 | 1 | 0.0062 | 0.0085 | 0.0135 | 0.0191 | 0.0277 | 0.0366 | 77% |
| K–O | 2.712 | 1 | 0.0069 | 0.0086 | 0.0131 | 0.0183 | 0.0265 | 0.0348 | 80% |
| K–O | 2.717 | 1 | 0.0069 | 0.0100 | 0.0164 | 0.0234 | 0.0343 | 0.0453 | 78% |
| K–O | 2.777 | 1 | 0.0080 | 0.0110 | 0.0178 | 0.0253 | 0.0370 | 0.0489 | 76% |
| Se–O | 1.610 | 1 | 0.0013 | 0.0013 | 0.0013 | 0.0014 | 0.0015 | 0.0016 | 98% |
| Se–O | 1.620 | 1 | 0.0014 | 0.0014 | 0.0014 | 0.0014 | 0.0015 | 0.0017 | 99% |
| Se–O | 1.634 | 1 | 0.0014 | 0.0014 | 0.0014 | 0.0015 | 0.0016 | 0.0018 | 98% |
| Se–O | 1.635 | 1 | 0.0014 | 0.0014 | 0.0014 | 0.0015 | 0.0016 | 0.0018 | 98% |
| Se–O | 1.716 | 1 | 0.0018 | 0.0019 | 0.0019 | 0.0021 | 0.0024 | 0.0029 | 99% |
| Se–O | 1.783 | 1 | 0.0021 | 0.0021 | 0.0023 | 0.0025 | 0.0031 | 0.0038 | 98% |
| Se–O | 1.852 | 1 | 0.0025 | 0.0025 | 0.0028 | 0.0033 | 0.0042 | 0.0052 | 96% |
| Se–O | 1.962 | 1 | 0.0032 | 0.0034 | 0.0041 | 0.0051 | 0.0069 | 0.0088 | 97% |
| K–Br | 3.205 | 1 | 0.0056 | 0.0091 | 0.0161 | 0.0235 | 0.0348 | 0.0462 | 81% |
| K–Br | 3.314 | 1 | 0.0062 | 0.0109 | 0.0197 | 0.0290 | 0.0430 | 0.0571 | 79% |
| K–Br | 3.380 | 1 | 0.0077 | 0.0162 | 0.0302 | 0.0447 | 0.0666 | 0.0887 | 75% |
| K–Br | 3.527 | 1 | 0.0123 | 0.0360 | 0.0698 | 0.1041 | 0.1557 | 0.2075 | 66% |
| Se–Br | 2.350 | 1 | 0.0016 | 0.0017 | 0.0022 | 0.0029 | 0.0041 | 0.0053 | 98% |
| Se–Br | 2.368 | 1 | 0.0017 | 0.0019 | 0.0025 | 0.0034 | 0.0048 | 0.0063 | 98% |
| Se–Br | 2.375 | 1 | 0.0017 | 0.0018 | 0.0024 | 0.0033 | 0.0046 | 0.0061 | 97% |
| Se–Br | 2.426 | 1 | 0.0021 | 0.0026 | 0.0039 | 0.0054 | 0.0078 | 0.0103 | 95% |
| Se–Br | 2.432 | 1 | 0.0022 | 0.0029 | 0.0044 | 0.0062 | 0.0091 | 0.0120 | 95% |

Where a shell is narrow, a measurement sees its thermal σ² and the static variance of its lengths added together. By kind, and split at any gap of over 0.2 Å, these are:

| Pair | Contacts in the primitive cell | Mean length (Å) | Static variance (Å²) | Thermal σ² at 20 K (Å²) | At 300 K | Range of lengths (Å) | Range of σ² at 300 K |
| --- | --- | --- | --- | --- | --- | --- | --- |
| N–N | 4 | 1.098 | 0.0000 | 0.0010 | 0.0010 | 1.098 to 1.098 | 0.0010 to 0.0010 |
| K–N | 1 | 3.009 | 0.0000 | 0.0102 | 0.0464 | 3.009 to 3.009 | 0.0464 to 0.0464 |
| K–O | 6 | 2.702 | 0.0016 | 0.0067 | 0.0202 | 2.662 to 2.777 | 0.0165 to 0.0253 |
| Se–O | 8 | 1.726 | 0.0145 | 0.0019 | 0.0023 | 1.610 to 1.962 | 0.0014 to 0.0051 |
| K–Br | 4 | 3.357 | 0.0136 | 0.0079 | 0.0503 | 3.205 to 3.527 | 0.0235 to 0.1041 |
| Se–Br | 5 | 2.390 | 0.0011 | 0.0018 | 0.0042 | 2.350 to 2.432 | 0.0029 to 0.0062 |

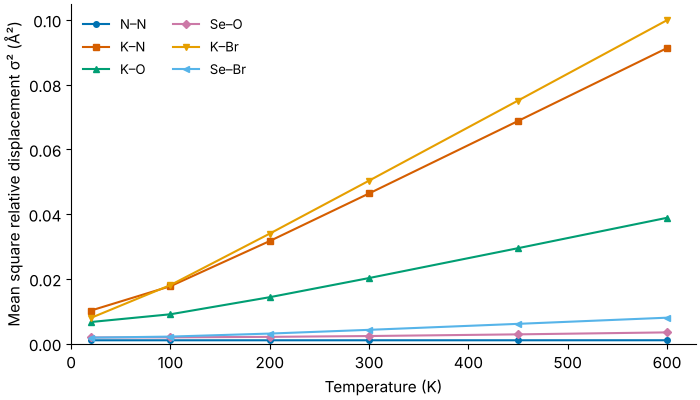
The mean σ² of each kind of near contact in F1. A stiff bond has a small value that rises slowly.

#### Pair distribution

Every pair within 13.5 Å adds a Gaussian of variance σ² at its distance. With ρᵢⱼ(r) the pairs of two elements per Å and per atom, each counted from both of its atoms, ρ the atoms per Å³ and w an element's weight, G(r) = Σ wᵢ·wⱼ·ρᵢⱼ(r)/(⟨w⟩²·r) − 4πr·ρ. Here ρ = 1/25.603. For X-rays w is taken as the atomic number, and for neutrons it is the natural element's scattering length in pymatgen's table. At 300 K, in 1/Å²:

| r (Å) | X-rays | neutrons |
| --- | --- | --- |
| 1.20 | −0.59 | −0.56 |
| 1.30 | −0.64 | −0.63 |
| 1.40 | −0.69 | −0.68 |
| 1.50 | −0.73 | −0.72 |
| 1.60 | −0.01 | 0.34 |
| 1.70 | −0.47 | −0.30 |
| 1.80 | −0.60 | −0.46 |
| 1.90 | −0.75 | −0.65 |
| 2.00 | −0.88 | −0.82 |
| 2.10 | −1.00 | −0.96 |
| 2.20 | −0.42 | −0.72 |
| 2.30 | 1.83 | 0.25 |
| 2.40 | 1.34 | −0.02 |
| 2.50 | −0.56 | −0.68 |
| 2.60 | −0.94 | −0.52 |
| 2.70 | −0.94 | −0.47 |
| 2.80 | −0.92 | −0.58 |
| 2.90 | −0.84 | −0.55 |
| 3.00 | −0.56 | −0.33 |
| 3.10 | −0.22 | −0.03 |
| 3.20 | −0.02 | 0.18 |
| 3.30 | 0.19 | 0.35 |
| 3.40 | 0.40 | 0.51 |
| 3.50 | 0.85 | 0.77 |
| 3.60 | 1.46 | 1.05 |
| 3.70 | 1.49 | 1.03 |
| 3.80 | 0.95 | 0.73 |
| 3.90 | 0.53 | 0.49 |
| 4.00 | 0.34 | 0.36 |
| 4.10 | 0.20 | 0.27 |
| 4.20 | 0.08 | 0.19 |
| 4.30 | 0.01 | 0.14 |
| 4.40 | −0.06 | 0.03 |
| 4.50 | −0.09 | −0.06 |
| 4.60 | −0.08 | −0.10 |
| 4.70 | −0.08 | −0.12 |
| 4.80 | −0.12 | −0.15 |
| 4.90 | −0.21 | −0.19 |
| 5.00 | −0.32 | −0.22 |
| 5.10 | −0.39 | −0.22 |
| 5.20 | −0.38 | −0.20 |
| 5.30 | −0.33 | −0.17 |
| 5.40 | −0.28 | −0.15 |
| 5.50 | −0.23 | −0.13 |
| 5.60 | −0.18 | −0.10 |
| 5.70 | −0.13 | −0.07 |
| 5.80 | −0.12 | −0.06 |
| 5.90 | −0.16 | −0.08 |
| 6.00 | −0.23 | −0.12 |
| 6.10 | −0.29 | −0.15 |
| 6.20 | −0.30 | −0.15 |
| 6.30 | −0.25 | −0.12 |
| 6.40 | −0.14 | −0.06 |
| 6.50 | −0.02 | 0.02 |
| 6.60 | 0.09 | 0.08 |
| 6.70 | 0.16 | 0.14 |
| 6.80 | 0.20 | 0.18 |
| 6.90 | 0.21 | 0.21 |
| 7.00 | 0.20 | 0.21 |
| 7.10 | 0.17 | 0.19 |
| 7.20 | 0.14 | 0.15 |
| 7.30 | 0.12 | 0.12 |
| 7.40 | 0.12 | 0.09 |
| 7.50 | 0.14 | 0.08 |
| 7.60 | 0.18 | 0.09 |
| 7.70 | 0.23 | 0.09 |
| 7.80 | 0.29 | 0.11 |
| 7.90 | 0.34 | 0.12 |
| 8.00 | 0.37 | 0.13 |

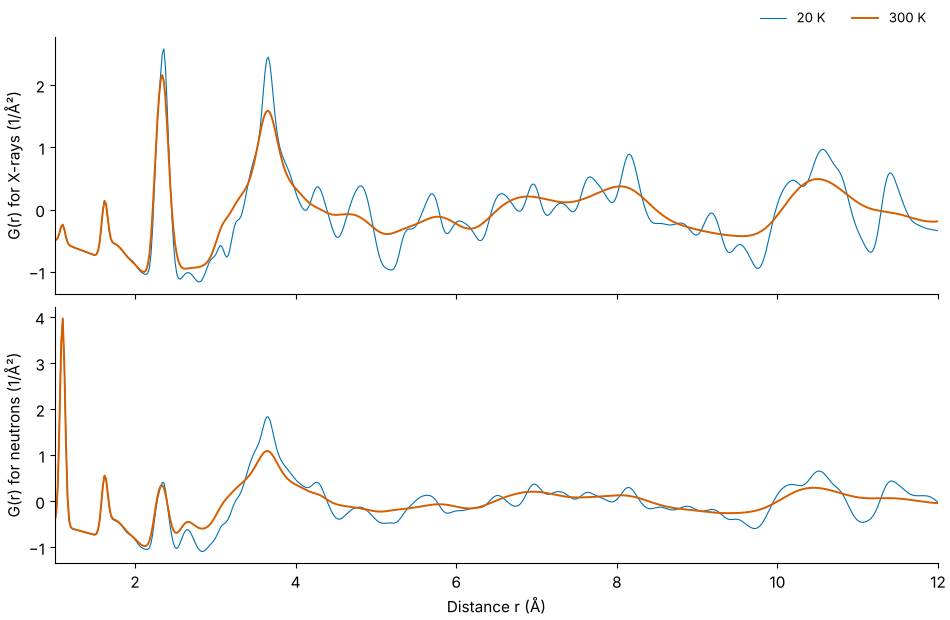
The reduced pair distribution function of F1 at 20 and 300 K, weighted for X-rays and for neutrons. The peaks' widths come from harmonic vibration alone, with no instrument's blur.

#### Kinetic energies and isotopes

An atom's kinetic energy K is half of its share of every mode's energy, and its mean force constant is its mass times its mean square angular frequency. K exceeds the classical 3kT/2 by an amount that, when hot, goes as the force constant over the mass, so among one element's sites the stiffest draws the heavy isotopes most. Modes too soft to count elsewhere are given their classical energy here. For a nominal isotope one unit heavier than the element's mean mass m, whether or not it has one, ln β = (K/kT − 3/2)/(m + 1), to first order in the mass. For the first site below at 300 K that is (69.216/25.852 − 1.5)/(14.01 + 1) = 78.46×10⁻³. Between two phases at equilibrium the difference of their 1000 ln β is the vibrational part of the fractionation, per thousand. In the heaviest elements the nucleus's size matters more.

| Element | Atoms | Nearest neighbour (Å) | K at 20 K (meV) | K at 300 K | K at 600 K | Force constant (N/m) | 1000 ln β at 300 K | At 600 K |
| --- | --- | --- | --- | --- | --- | --- | --- | --- |
| N | 1 | 1.098 | 42.237 | 69.216 | 101.614 | 769 | 78.46 | 31.01 |
| N | 1 | 1.098 | 43.992 | 69.600 | 101.859 | 776 | 79.45 | 31.32 |
| N | 1 | 1.098 | 41.861 | 69.193 | 101.615 | 770 | 78.40 | 31.01 |
| N | 1 | 1.098 | 43.140 | 69.357 | 101.683 | 771 | 78.82 | 31.09 |
| N | 1 | 1.098 | 40.767 | 69.021 | 101.492 | 765 | 77.95 | 30.85 |
| N | 1 | 1.098 | 42.645 | 69.285 | 101.649 | 770 | 78.63 | 31.05 |
| N | 1 | 1.098 | 42.052 | 69.194 | 101.593 | 768 | 78.40 | 30.98 |
| N | 1 | 1.098 | 41.935 | 69.146 | 101.556 | 767 | 78.28 | 30.93 |
| O | 1 | 1.634 | 37.912 | 55.351 | 87.168 | 260 | 37.71 | 10.94 |
| O | 1 | 1.635 | 38.121 | 55.319 | 87.133 | 259 | 37.64 | 10.90 |
| O | 1 | 1.610 | 39.080 | 56.199 | 87.814 | 280 | 39.64 | 11.67 |
| O | 1 | 1.716 | 37.789 | 52.989 | 85.353 | 205 | 32.34 | 8.87 |
| O | 1 | 1.620 | 38.252 | 55.804 | 87.524 | 271 | 38.74 | 11.34 |
| O | 1 | 1.783 | 38.966 | 53.379 | 85.498 | 208 | 33.23 | 9.04 |
| K | 1 | 2.662 | 10.926 | 39.941 | 78.142 | 36 | 1.12 | 0.28 |
| K | 1 | 2.667 | 10.082 | 39.862 | 78.103 | 34 | 1.05 | 0.26 |
| Se | 1 | 2.278 | 12.512 | 40.682 | 78.524 | 122 | 0.92 | 0.23 |
| Se | 1 | 2.296 | 13.134 | 40.855 | 78.612 | 133 | 1.00 | 0.26 |
| Se | 1 | 1.634 | 21.104 | 46.352 | 81.882 | 573 | 3.66 | 1.05 |
| Se | 1 | 1.610 | 20.190 | 45.049 | 81.071 | 463 | 3.03 | 0.85 |
| Se | 1 | 1.620 | 22.245 | 46.217 | 81.717 | 546 | 3.60 | 1.01 |
| Se | 1 | 2.337 | 12.815 | 40.794 | 78.581 | 129 | 0.98 | 0.25 |
| Se | 1 | 2.296 | 13.781 | 41.010 | 78.692 | 143 | 1.08 | 0.27 |
| Se | 1 | 2.278 | 13.275 | 40.943 | 78.659 | 139 | 1.05 | 0.27 |
| Se | 1 | 2.259 | 13.383 | 41.018 | 78.698 | 144 | 1.08 | 0.28 |
| Se | 1 | 2.259 | 12.724 | 40.701 | 78.533 | 123 | 0.93 | 0.24 |
| Br | 1 | 2.426 | 8.748 | 39.734 | 78.039 | 61 | 0.46 | 0.12 |
| Br | 1 | 2.368 | 8.620 | 39.834 | 78.092 | 68 | 0.51 | 0.13 |
| Br | 1 | 2.350 | 9.268 | 39.949 | 78.151 | 76 | 0.56 | 0.14 |
| Br | 1 | 2.375 | 8.558 | 39.834 | 78.093 | 68 | 0.50 | 0.13 |
| Br | 1 | 2.432 | 8.129 | 39.638 | 77.991 | 55 | 0.41 | 0.10 |
| Br | 1 | 2.934 | 7.266 | 39.295 | 77.816 | 33 | 0.25 | 0.06 |

### Limits

As a test, six supercells were drawn from the harmonic phonons' own distribution of displacements, with zero-point motion. This is the rms force that the harmonic constants miss in them, as a share of the whole, at the first of 100, 300 and 600 K where it passes 40%. The test's supercell is smaller than the phonons', and has harmonic constants of its own. A large share need not shift an element's mean frequency much.

| T (K) | All atoms of F1 | N | O | K | Se | Br |
| --- | --- | --- | --- | --- | --- | --- |
| 100 | 98% | 100% | 26% | 32% | 24% | 30% |

The motion is harmonic, so the peaks are symmetric. These values have no error bar of their own. With the force constants interpolated between the supercell's own wave vectors, F1 has imaginary modes down to 0.24i THz, which are left out of any sum that meets them. At q = (1/2, 1/2, 0) in the conventional cell's reciprocal axes, interpolation gives 0.20i THz, and a supercell that holds that wave vector gives 0.23i THz. So the potential has a weak instability there, and values that hang on the lowest modes are unsure. In F1 98% of the rms force at 100 K isn't harmonic, so its values at that temperature and above are rough. No separate long-range electric term is added to the phonons, so the splitting of longitudinal from transverse optical modes is missing at Γ and rough near it.

## Optical properties of KSe5Br3N4O3 in polymorph F1

Values are for ordering F1-1 (P1) alone. It stands for 100% of this polymorph's weight at 300 K, which includes any orderings that have no DFT of their own.

#### Set-up

The cell has 32 atoms, and these vectors in Å, which fix the axes x, y and z and all fractional coordinates: a₁ = (7.5687, -0.0309, 0.0514); a₂ = (-3.6449, 9.9781, -0.0099); a₃ = (-1.9224, -2.9686, 10.7893). The ground state is that of r²SCAN+rVV10 in VASP, at 600 eV on a 3×2×2 mesh, with 196 valence electrons.

```
       N       E                     dE             d eps       ncg     rms          rms(c)
DAV:   1    -0.357209333038E+03   -0.35721E+03   -0.41379E+00  2608   0.126E+01    0.169E+00
DAV:   2    -0.357173194888E+03    0.36138E-01   -0.44529E-01  3112   0.476E+00    0.982E-01
DAV:   3    -0.357171785926E+03    0.14090E-02   -0.92377E-02  3208   0.135E+00    0.645E-01
DAV:   4    -0.357170627850E+03    0.11581E-02   -0.18256E-02  3544   0.107E+00    0.285E-01
DAV:   5    -0.357168778383E+03    0.18495E-02   -0.64189E-03  3136   0.586E-01    0.108E-01
DAV:   6    -0.357168802718E+03   -0.24335E-04   -0.26228E-03  3176   0.215E-01    0.757E-02
DAV:   7    -0.357168589690E+03    0.21303E-03   -0.54830E-04  3256   0.177E-01    0.406E-02
DAV:   8    -0.357168539845E+03    0.49845E-04   -0.24278E-04  2944   0.685E-02    0.367E-02
DAV:   9    -0.357168514187E+03    0.25657E-04   -0.10516E-04  2792   0.710E-02    0.134E-02
DAV:  10    -0.357168523089E+03   -0.89013E-05   -0.62710E-05  2712   0.327E-02
   1 F= -.35716852E+03 E0= -.35716852E+03  d E =-.513550E-17
```

Its density was then held while many empty bands were found on other meshes. ε₂ is the sum of the squared dipoles of all the vertical transitions at each energy, integrated by tetrahedra, and ε₁ follows from it by the Kramers–Kronig relation. This treats electrons and holes as independent, so it has no excitons, no local fields and no transitions that need a phonon. These are the optical run's main settings.

```
ENCUT = 600
NBANDS = 330
ISMEAR = -5
SIGMA = 0.03
METAGGA = R2SCAN
LUSE_VDW = True
BPARAM = 11.95
CPARAM = 0.0093
ICHARG = 11
LOPTICS = True
OMEGAMAX = 120
NEDOS = 12001
CSHIFT = 1e-06
```

#### Convergence

On the 3×2×2 mesh VASP's real part begins with the static tensor:

```
  frequency dependent      REAL DIELECTRIC FUNCTION (independent particle, no local field effects) density-density
     E(ev)        X           Y           Z          XY          YZ          ZX
    0.000000    4.328437    4.398929    4.526003   -0.078651    0.205360    0.581086
```

On the 4×3×3 mesh VASP's real part begins with the static tensor:

```
  frequency dependent      REAL DIELECTRIC FUNCTION (independent particle, no local field effects) density-density
     E(ev)        X           Y           Z          XY          YZ          ZX
    0.000000    4.327162    4.401816    4.525638   -0.078135    0.206081    0.582987
```

| Mesh | Distinct points | Bands | Complete to (eV) | Least direct gap (eV) | ε₁(0) along x | Along y | Along z | Mean |
| --- | --- | --- | --- | --- | --- | --- | --- | --- |
| 3×2×2 | 8 | 336 | 24.72 | 1.929 | 4.328 | 4.399 | 4.526 | 4.418 |
| 4×3×3 | 19 | 336 | 24.68 | 1.886 | 4.327 | 4.402 | 4.526 | 4.418 |

A run is complete up to its top band's lowest level, measured from the valence top. VASP rounds the number of bands up to suit its processors, so two meshes can have unlike numbers. The finer mesh is the one used from here on. As a check, the static limit was also summed directly from the dipoles at the mesh's points, as ε = 1 + (8π e²/V) Σ w r²/ΔE, where r² is the squared dipole as a mean over x, y and z, with e² = 14.400 eV Å, V = 814.92 Å³ and w each point's weight with its spins. That gives 4.413, against 4.418 from VASP. Up to 22 eV, where both runs are complete, this sum is 4.349 on the coarser mesh and 4.350 on the finer. The table shows how this sum and the oscillator strengths build up with the transitions' energy.

| Up to (eV) | ε₁(0) so far | Electrons' worth of strength |
| --- | --- | --- |
| 2 | 1.027 | 0.06 |
| 3 | 1.451 | 1.75 |
| 4 | 2.155 | 6.93 |
| 5 | 2.560 | 11.70 |
| 6 | 2.796 | 15.89 |
| 7 | 3.007 | 21.17 |
| 8 | 3.220 | 28.26 |
| 9 | 3.423 | 36.92 |
| 10 | 3.600 | 46.37 |
| 12 | 3.935 | 69.67 |
| 14 | 4.120 | 87.74 |
| 16 | 4.214 | 100.09 |
| 18 | 4.273 | 110.12 |
| 20 | 4.314 | 118.83 |
| 22 | 4.350 | 128.14 |
| 24 | 4.379 | 137.15 |
| 26 | 4.395 | 143.35 |
| 28 | 4.405 | 147.43 |
| 30 | 4.410 | 149.78 |
| all | 4.413 | 152.40 |

A complete set of bands would give about the cell's 196 electrons, so 44 are missing, all in transitions above 24.68 eV. One electron's strength at the energy ΔE adds (4π e² ħ²/mV)/ΔE² = 1.69 eV²/ΔE² to the static permittivity. So the permittivity here is too low, by at most 44 × 1.69/24.68² = 0.12, and by less as far as those transitions lie higher.

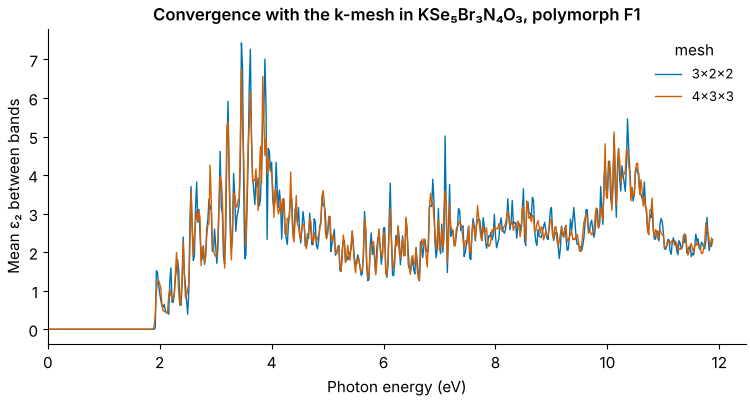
The mean ε₂ of transitions between bands on each k-mesh, as calculated, with no shift and no further smoothing.

#### The gap

The band edges were sought on the finer mesh and in a further run at the held density, at Γ and at the band edges' own points. These are VASP's levels in eV round the gap, where the edges and the least direct gap lie.

```
 k-point     2 :       0.5000   -0.5000    0.0000
  band No.  band energies     occupation
     97      -0.2561      2.00000
     98       0.1991      2.00000
     99       2.0910      0.00000
    100       2.1478      0.00000
 k-point     3 :       0.0000    0.0000    0.0000
  band No.  band energies     occupation
     97      -0.2059      2.00000
     98       0.0254      2.00000
     99       2.0316      0.00000
    100       2.2056      0.00000
 k-point     1 :       0.5000    0.3333    0.3333
  band No.  band energies     occupation
     97      -0.2278      2.00000
     98       0.1834      2.00000
     99       2.0694      0.00000
    100       2.1971      0.00000
```

So r²SCAN+rVV10 has the valence top at (0.5, -0.5, 0) and the conduction bottom at Γ, and its gap is 2.0316 − 0.1991 = 1.833 eV. The least direct gap is 1.886 eV, at (0.5, 0.333, 0.333).

A semilocal functional tends to make gaps too narrow, so the levels were calculated again in the hybrid HSE06. A gap needs fewer k-points than a spectrum does. It was run at 500 eV on a 3×2×2 mesh, with the band edges' own points added at no weight where the mesh lacks them. r²SCAN was run first with the same settings and no rVV10, to give the starting orbitals and a gap to compare with.

```
 k-point     9 :       0.5000   -0.5000    0.0000
  band No.  band energies     occupation
     97      -0.2453      2.00000
     98       0.2112      2.00000
     99       2.1122      0.00000
    100       2.1651      0.00000
 k-point     1 :       0.0000    0.0000    0.0000
  band No.  band energies     occupation
     97      -0.1959      2.00000
     98       0.0376      2.00000
     99       2.0531      0.00000
    100       2.2218      0.00000
```

Its gap is 2.0531 − 0.2112 = 1.842 eV, and its least direct gap among these few points 1.901 eV. The hybrid then took these settings and cycles.

```
ENCUT = 500
NBANDS = 128
GGA = PE
LHFCALC = True
HFSCREEN = 0.20787
PRECFOCK = Fast
```

```
       N       E                     dE             d eps       ncg     rms          rms(c)
DAV:   1    -0.202536949531E+03   -0.20254E+03   -0.28193E+00  2624   0.680E+00    0.141E+00
DAV:   2    -0.202588475321E+03   -0.51526E-01   -0.32388E-01  3744   0.245E+00    0.122E+00
DAV:   3    -0.202582477603E+03    0.59977E-02   -0.13244E-02  3328   0.456E-01    0.937E-01
DAV:   4    -0.202578874979E+03    0.36026E-02   -0.53639E-03  3456   0.242E-01    0.718E-01
DAV:   5    -0.202577326742E+03    0.15482E-02   -0.17480E-03  2384   0.151E-01    0.539E-01
DAV:   6    -0.202576546163E+03    0.78058E-03   -0.54270E-04  1600   0.128E-01    0.403E-01
DAV:   7    -0.202576157940E+03    0.38822E-03   -0.55606E-04  1648   0.130E-01    0.301E-01
DAV:   8    -0.202575980075E+03    0.17786E-03   -0.45710E-04  1616   0.132E-01
   1 F= -.20257598E+03 E0= -.20257598E+03  d E =-.452347E-16
```

These are its levels at every point that was run.

```
 k-point     1 :       0.0000    0.0000    0.0000
  band No.  band energies     occupation
     97      -0.5888      2.00000
     98      -0.3236      2.00000
     99       2.4195      0.00000
    100       2.5948      0.00000
 k-point     2 :       0.3333    0.0000    0.0000
  band No.  band energies     occupation
     97      -0.5755      2.00000
     98      -0.2370      2.00000
     99       2.4875      0.00000
    100       2.6082      0.00000
 k-point     3 :       0.0000    0.5000    0.0000
  band No.  band energies     occupation
     97      -0.6486      2.00000
     98      -0.3276      2.00000
     99       2.4597      0.00000
    100       2.6061      0.00000
 k-point     4 :       0.3333    0.5000    0.0000
  band No.  band energies     occupation
     97      -0.6300      2.00000
     98      -0.1889      2.00000
     99       2.4903      0.00000
    100       2.5549      0.00000
 k-point     5 :       0.0000    0.0000    0.5000
  band No.  band energies     occupation
     97      -0.6005      2.00000
     98      -0.3556      2.00000
     99       2.4646      0.00000
    100       2.5929      0.00000
 k-point     6 :       0.3333    0.0000    0.5000
  band No.  band energies     occupation
     97      -0.5664      2.00000
     98      -0.2150      2.00000
     99       2.4488      0.00000
    100       2.6216      0.00000
 k-point     7 :       0.0000    0.5000    0.5000
  band No.  band energies     occupation
     97      -0.6330      2.00000
     98      -0.3045      2.00000
     99       2.4254      0.00000
    100       2.5384      0.00000
 k-point     8 :       0.3333    0.5000    0.5000
  band No.  band energies     occupation
     97      -0.6269      2.00000
     98      -0.2003      2.00000
     99       2.4673      0.00000
    100       2.5931      0.00000
 k-point     9 :       0.5000   -0.5000    0.0000
  band No.  band energies     occupation
     97      -0.6235      2.00000
     98      -0.1397      2.00000
     99       2.4764      0.00000
    100       2.5511      0.00000
```

The valence top lies at (0.5, -0.5, 0) and the conduction bottom at Γ, so the gap is 2.4195 − (-0.1397) = 2.559 eV. Among these points the least direct gap is 2.616 eV, at (0.5, -0.5, 0). At the same settings the hybrid thus changes the gap by +0.717 eV. Those settings, with no rVV10, a lower cutoff and fewer points, take the gap from r²SCAN+rVV10's 1.833 to 1.842 eV, which no error bar here covers. Against the gap of the spectrum's own bands, HSE06's lies 2.5592 − 1.8325 = 0.7267 eV higher. Moving all their empty levels up by that puts their least direct gap at 1.886 + 0.727 = 2.61 eV.

For an error bar both were run again on a 2×2×1 mesh. First r²SCAN, then HSE06:

```
 k-point     4 :       0.5000    0.5000    0.0000
  band No.  band energies     occupation
     97      -0.2462      2.00000
     98       0.2100      2.00000
     99       2.1121      0.00000
    100       2.1655      0.00000
 k-point     1 :       0.0000    0.0000    0.0000
  band No.  band energies     occupation
     97      -0.1967      2.00000
     98       0.0359      2.00000
     99       2.0530      0.00000
    100       2.2222      0.00000
```

```
 k-point     4 :       0.5000    0.5000    0.0000
  band No.  band energies     occupation
     97      -0.6249      2.00000
     98      -0.1416      2.00000
     99       2.4768      0.00000
    100       2.5537      0.00000
 k-point     1 :       0.0000    0.0000    0.0000
  band No.  band energies     occupation
     97      -0.5903      2.00000
     98      -0.3256      2.00000
     99       2.4201      0.00000
    100       2.5969      0.00000
```

Here the gaps are 2.0530 − 0.2100 = 1.843 eV and 2.4201 − (-0.1416) = 2.562 eV, so the hybrid's change is +0.719 eV. HSE06's gaps on the two meshes differ by |2.5592 − 2.5617| = 0.0025 eV.

Heavy atoms' orbitals make up part of the band edges, so r²SCAN was also run with spinors and spin–orbit coupling, self-consistently on a 2×2×1 mesh with the band edges' own points added. Without the coupling it gave edges that are already printed above. These are the edges with it, where each level holds one electron.

```
 k-point     4 :       0.5000    0.5000    0.0000
  band No.  band energies     occupation
    193      -0.2209      1.00000
    194      -0.2209      1.00000
    195       0.2241      1.00000
    196       0.2241      1.00000
    197       2.1073      0.00000
    198       2.1073      0.00000
    199       2.1773      0.00000
    200       2.1773      0.00000
 k-point     1 :       0.0000    0.0000    0.0000
  band No.  band energies     occupation
    193      -0.1753      1.00000
    194      -0.1753      1.00000
    195       0.0569      1.00000
    196       0.0569      1.00000
    197       2.0534      0.00000
    198       2.0534      0.00000
    199       2.2290      0.00000
    200       2.2290      0.00000
```

The gap goes from 2.0530 − 0.2100 = 1.843 eV to 2.0534 − 0.2241 = 1.829 eV, a change of -0.014 eV. Added to HSE06's gap, that gives 2.55 eV. The spectrum below leaves the coupling out.

#### Which transitions are allowed

A transition's oscillator strength along an axis is f = ΔE |r|² / (ħ²/2m), with r the dipole between its two states, read from VASP's file WAVEDER. It is added up over degenerate levels, for one spin. ħ²/2m is 3.810 eV Å². Here and below, physical constants are CODATA's. V1 is the highest filled band and C1 the lowest empty one. Here a transition counts as allowed if f reaches 0.05 along some axis, as forbidden if it stays under 0.001, and as weak in between. These are the lowest at the points of the further run, among those from at most the 11 highest filled bands to at most the 7 lowest empty ones, with r²SCAN+rVV10's own energies.

At (0.5, 0.333, 0.333):

| ΔE (eV) | From | To | r² along x, y, z (Å²) | f along x | f along y | f along z | Kind |
| --- | --- | --- | --- | --- | --- | --- | --- |
| 1.886 | V1 (Se p 76% and Br p 20%) | C1 (Se p 55% and Br p 29%) | 0.0352, 0.0570, 0.1971 | 0.0174 | 0.0282 | 0.0976 | allowed |
| 2.014 | V1 (Se p 76% and Br p 20%) | C2 (Se p 53% and Br p 33%) | 0.0259, 0.0769, 0.0105 | 0.0137 | 0.0406 | 0.0056 | weak |
| 2.141 | V1 (Se p 76% and Br p 20%) | C3 (Se p 54% and Br p 34%) | 0.0530, 0.1598, 0.1194 | 0.0298 | 0.0898 | 0.0671 | allowed |
| 2.282 | V1 (Se p 76% and Br p 20%) | C4 (Se p 50%, Br p 28% and O p 12%) | 0.0238, 0.1222, 0.1141 | 0.0143 | 0.0732 | 0.0683 | allowed |
| 2.297 | V2 (Se p 60% and Br p 35%) | C1 (Se p 55% and Br p 29%) | 0.0222, 0.0946, 0.0413 | 0.0134 | 0.0571 | 0.0249 | allowed |
| 2.425 | V2 (Se p 60% and Br p 35%) | C2 (Se p 53% and Br p 33%) | 0.0459, 0.0323, 0.0271 | 0.0292 | 0.0206 | 0.0173 | weak |
| 2.469 | V3 (Se p 55% and Br p 41%) | C1 (Se p 55% and Br p 29%) | 0.0186, 0.0577, 0.0256 | 0.0121 | 0.0374 | 0.0166 | weak |
| 2.531 | V1 (Se p 76% and Br p 20%) | C5 (Se p 56% and Br p 31%) | 0.1845, 0.1076, 0.0244 | 0.1226 | 0.0715 | 0.0162 | allowed |
| 2.553 | V2 (Se p 60% and Br p 35%) | C3 (Se p 54% and Br p 34%) | 0.0440, 0.0031, 0.0028 | 0.0295 | 0.0021 | 0.0019 | weak |
| 2.562 | V4 (Se p 53% and Br p 42%) | C1 (Se p 55% and Br p 29%) | 0.0517, 0.0553, 0.0715 | 0.0348 | 0.0372 | 0.0481 | weak |
| 2.597 | V3 (Se p 55% and Br p 41%) | C2 (Se p 53% and Br p 33%) | 0.0174, 0.0339, 0.0443 | 0.0119 | 0.0231 | 0.0302 | weak |
| 2.664 | V1 (Se p 76% and Br p 20%) | C6 (Se p 63% and Br p 15%) | 0.0526, 0.0230, 0.0867 | 0.0368 | 0.0161 | 0.0606 | allowed |

At (0.5, -0.5, 0):

| ΔE (eV) | From | To | r² along x, y, z (Å²) | f along x | f along y | f along z | Kind |
| --- | --- | --- | --- | --- | --- | --- | --- |
| 1.892 | V1 (Se p 75% and Br p 21%) | C1 (Se p 55% and Br p 30%) | 0.0378, 0.1021, 0.1552 | 0.0188 | 0.0507 | 0.0770 | allowed |
| 1.949 | V1 (Se p 75% and Br p 21%) | C2 (Se p 52% and Br p 33%) | 0.0011, 0.0758, 0.0550 | 0.0005 | 0.0388 | 0.0281 | weak |
| 2.132 | V1 (Se p 75% and Br p 21%) | C3 (Se p 55% and Br p 34%) | 0.0597, 0.2349, 0.1371 | 0.0334 | 0.1315 | 0.0767 | allowed |
| 2.249 | V1 (Se p 75% and Br p 21%) | C4 (Se p 51%, Br p 27% and O p 12%) | 0.0453, 0.2015, 0.1241 | 0.0268 | 0.1190 | 0.0733 | allowed |
| 2.347 | V2 (Se p 60% and Br p 35%) | C1 (Se p 55% and Br p 30%) | 0.0100, 0.1302, 0.0087 | 0.0062 | 0.0802 | 0.0053 | allowed |
| 2.404 | V2 (Se p 60% and Br p 35%) | C2 (Se p 52% and Br p 33%) | 0.0153, 0.0141, 0.0026 | 0.0096 | 0.0089 | 0.0016 | weak |
| 2.504 | V3 (Se p 54% and Br p 42%) | C1 (Se p 55% and Br p 30%) | 0.0648, 0.0510, 0.0002 | 0.0426 | 0.0335 | 0.0001 | weak |
| 2.535 | V1 (Se p 75% and Br p 21%) | C5 (Se p 56% and Br p 32%) | 0.1715, 0.0900, 0.0205 | 0.1141 | 0.0599 | 0.0136 | allowed |
| 2.561 | V3 (Se p 54% and Br p 42%) | C2 (Se p 52% and Br p 33%) | 0.0075, 0.0027, 0.0809 | 0.0051 | 0.0018 | 0.0544 | allowed |
| 2.568 | V4 (Se p 57% and Br p 38%) | C1 (Se p 55% and Br p 30%) | 0.0016, 0.0144, 0.0043 | 0.0011 | 0.0097 | 0.0029 | weak |
| 2.588 | V2 (Se p 60% and Br p 35%) | C3 (Se p 55% and Br p 34%) | 0.0475, 0.0274, 0.0073 | 0.0323 | 0.0186 | 0.0050 | weak |
| 2.624 | V4 (Se p 57% and Br p 38%) | C2 (Se p 52% and Br p 33%) | 0.0353, 0.0399, 0.2446 | 0.0243 | 0.0275 | 0.1685 | allowed |

At Γ:

| ΔE (eV) | From | To | r² along x, y, z (Å²) | f along x | f along y | f along z | Kind |
| --- | --- | --- | --- | --- | --- | --- | --- |
| 2.006 | V1 (Se p 76% and Br p 20%) | C1 (Se p 54% and Br p 31%) | 0.0028, 0.0497, 0.0430 | 0.0015 | 0.0261 | 0.0226 | weak |
| 2.180 | V1 (Se p 76% and Br p 20%) | C2 (Se p 54% and Br p 31%) | 0.0407, 0.1681, 0.0007 | 0.0233 | 0.0962 | 0.0004 | allowed |
| 2.238 | V2 (Se p 54% and Br p 43%) | C1 (Se p 54% and Br p 31%) | 0.0654, 0.0921, 0.0301 | 0.0384 | 0.0541 | 0.0177 | allowed |
| 2.284 | V1 (Se p 76% and Br p 20%) | C3 (Se p 54% and Br p 31%) | 0.0356, 0.1671, 0.3624 | 0.0213 | 0.1002 | 0.2173 | allowed |
| 2.375 | V3 (Se p 66% and Br p 29%) | C1 (Se p 54% and Br p 31%) | 0.0223, 0.0003, 0.0024 | 0.0139 | 0.0002 | 0.0015 | weak |
| 2.412 | V2 (Se p 54% and Br p 43%) | C2 (Se p 54% and Br p 31%) | 0.0106, 0.0690, 0.0705 | 0.0067 | 0.0437 | 0.0446 | weak |
| 2.428 | V1 (Se p 76% and Br p 20%) | C4 (Se p 52% and Br p 30%) | 0.0220, 0.0336, 0.1278 | 0.0140 | 0.0214 | 0.0814 | allowed |
| 2.498 | V4 (Se p 47% and Br p 47%) | C1 (Se p 54% and Br p 31%) | 0.0011, 0.0144, 0.0509 | 0.0007 | 0.0095 | 0.0333 | weak |
| 2.516 | V2 (Se p 54% and Br p 43%) | C3 (Se p 54% and Br p 31%) | 0.0543, 0.0004, 0.0249 | 0.0358 | 0.0003 | 0.0165 | weak |
| 2.541 | V5 (Se p 53% and Br p 41%) | C1 (Se p 54% and Br p 31%) | 0.0712, 0.0993, 0.0157 | 0.0475 | 0.0662 | 0.0105 | allowed |
| 2.549 | V3 (Se p 66% and Br p 29%) | C2 (Se p 54% and Br p 31%) | 0.0005, 0.0189, 0.0167 | 0.0003 | 0.0126 | 0.0112 | weak |
| 2.653 | V3 (Se p 66% and Br p 29%) | C3 (Se p 54% and Br p 31%) | 0.0036, 0.0708, 0.1478 | 0.0025 | 0.0493 | 0.1029 | allowed |

The lowest transition, at (0.5, 0.333, 0.333), goes from Se p 76% and Br p 20% to Se p 55% and Br p 29%. It is allowed, with f = 0.098 along z.

#### The spectrum

These are rows of VASP's imaginary part, every 0.1 eV and then every 0.5, on the 4×3×3 mesh, from just under the gap, before any shift.

```
  frequency dependent IMAGINARY DIELECTRIC FUNCTION (independent particle, no local field effects) density-density
     E(ev)      X         Y         Z        XY        YZ        ZX
    1.600000    0.000000    0.000000    0.000000    0.000000    0.000000    0.000000
    1.700000    0.000000    0.000000    0.000000    0.000000    0.000000    0.000000
    1.800000    0.000000    0.000000    0.000000    0.000000    0.000000    0.000000
    1.900000    0.032871    0.072337    0.087402   -0.027020   -0.031692    0.040669
    2.000000    0.977050    1.683823    0.831290   -0.984126   -0.528931    0.520614
    2.100000    0.372458    0.430364    0.554685   -0.174768   -0.064817    0.305681
    2.200000    0.538822    0.944460    1.124696    0.607462    0.987920    0.716320
    2.300000    1.064760    3.065753    2.248697   -0.363778    0.695516    1.213367
    2.400000    0.822883    1.435754    1.460330   -0.204884   -0.046275    0.745226
    2.500000    0.693929    1.154138    1.306759   -0.378162   -0.418212    0.648311
    2.600000    1.499467    2.211847    1.930000    0.924607    0.385964    1.116542
    2.700000    1.368411    4.365878    3.452221   -0.815375    1.944925   -0.243377
    2.800000    0.929263    2.837299    1.379990   -0.114836    0.093835    0.613574
    2.900000    2.450092    8.108558    2.400844   -0.938258    0.103423    1.814762
    3.000000    2.061227    1.638029    1.989964    0.161848    0.482455    1.515333
    3.100000    5.176664    3.061903    3.412962    0.248369    0.611802    2.941399
    3.200000    8.565992    4.818239    2.901144   -0.132969    1.126053    3.658258
    3.300000    3.607606    2.289152    2.002949    0.266552    0.512937    1.771681
    3.400000    4.703470    2.602989    2.847296    1.142454    0.833529    1.582493
    3.500000    5.999466    4.147373    3.521911    2.218730    1.953468    2.345110
    3.600000    4.104816    4.717890    6.731991    0.352380    1.773494    1.919904
    3.700000    4.554766    3.443451    3.779417   -0.335589    0.705328    2.437725
    3.800000    6.307008    4.339344    4.750749    0.327608    0.652269    2.069913
    3.900000    7.098102    3.252008    4.000168   -2.008588   -1.081137    3.476628
    4.000000    2.897916    3.546265    5.153488   -0.200487    0.729457    1.142095
    4.100000    2.137243    2.798886    4.684684   -0.099335    0.856426    0.759491
    4.200000    2.532279    3.123985    4.892350   -0.537228    0.035954    0.094022
    4.300000    2.534124    2.856020    2.886323    0.349921    0.110164    0.180759
    4.400000    1.692102    1.609711    3.331916   -0.026464   -0.040974    0.270093
    4.500000    2.173103    2.046645    2.959792   -0.283353    0.115467    0.284272
    4.600000    2.427088    2.199586    2.281097   -0.184647   -0.191878   -0.139020
    4.700000    2.830387    2.939967    2.906816   -0.770373    0.190691   -0.032455
    4.800000    2.289736    2.303339    2.169433   -0.282897    0.229948   -0.191228
    4.900000    4.230671    2.785828    3.714224   -1.188212    0.202007    0.228811
    5.000000    2.802660    2.033268    2.385978   -0.243447    0.122060   -0.226932
    5.100000    2.295263    2.270365    2.952792   -0.158948    0.296230    0.588685
    5.200000    2.639745    2.083976    2.147176   -0.673006   -0.324343    0.361178
    5.300000    2.877280    1.935076    2.098849   -0.397550   -0.255523    0.405860
    5.400000    1.669959    1.670610    1.956296   -0.028740    0.033637    0.447947
    5.500000    1.439599    1.149012    1.622851   -0.393700   -0.178520    0.083644
    5.600000    1.014004    1.405353    2.112848   -0.336868   -0.358382   -0.032685
    5.700000    1.225986    1.339327    2.332365   -0.086463   -0.290044   -0.169787
    5.800000    1.554678    2.203596    3.010355   -0.567763   -0.453257   -0.275871
    5.900000    1.583047    1.824302    3.302492   -0.109575   -0.389656   -0.551986
    6.000000    1.486533    1.593293    4.478590    0.038832   -0.225972   -0.452257
    6.100000    1.723672    2.124031    3.760716    0.501678   -0.649704   -0.661627
    6.200000    1.300640    1.615283    2.856785    0.251565   -0.487500   -0.558082
    6.300000    1.573257    1.430011    2.586049    0.142717   -0.344187   -0.347661
    6.400000    3.242743    3.294793    2.991819    1.225309   -0.409254   -0.708784
    6.500000    1.801450    1.780948    2.463946    0.372684   -0.419562   -0.178815
    6.600000    1.341770    1.671623    1.484950    0.223507    0.561812    0.248008
    6.700000    2.441021    1.748038    2.043352   -0.176798    0.187489    0.003523
    6.800000    3.307139    1.513832    2.455931   -0.071806    0.079608    1.019788
    6.900000    2.653208    2.613827    3.352823    1.016477    0.658159    0.912666
    7.000000    1.878280    1.532184    2.524874    0.085311   -0.161066    0.340635
    7.100000    2.429456    2.192222    6.487540    0.125303    0.538270    0.169475
    7.200000    2.451252    2.408664    2.803790    0.089099   -0.164440    0.101304
    7.300000    2.020314    2.687763    3.229137    0.231599   -0.256338    0.268409
    7.400000    1.827176    2.924515    3.183532   -0.283979   -0.137015    0.036380
    7.500000    1.449943    2.469632    2.725075   -0.170391   -0.143500   -0.162498
    7.600000    2.497085    2.748938    2.966300    0.309126    0.813585    0.467356
    7.700000    2.487806    3.173179    2.810723   -0.078009    0.389230    0.088608
    7.800000    2.479009    2.460290    2.425408    0.095418    0.299506   -0.284572
    7.900000    2.116739    2.551413    1.925643    0.078745    0.013150   -0.179237
    8.000000    2.517528    2.621401    2.601835   -0.133130    0.646722   -0.558164
    8.100000    3.244678    2.700599    2.033009   -0.327588   -0.154746   -0.571979
    8.200000    3.648378    2.831115    2.360280   -0.110339   -0.061527   -0.511784
    8.300000    3.216802    2.481971    2.684670   -0.186676   -0.084214   -0.833486
    8.400000    3.430448    2.600573    2.358755    0.000453   -0.355334   -0.443928
    8.500000    3.159549    2.981418    3.467090    0.156461   -0.892446   -0.199890
    8.600000    3.163617    2.497134    2.718199    0.172006    0.180393   -0.365648
    8.700000    2.759763    2.279358    2.535362   -0.006993   -0.204059   -0.314714
    8.800000    2.460545    2.412407    2.567649   -0.206215   -0.316693   -0.210208
    8.900000    2.619009    2.539438    2.351915   -0.107365   -0.218733    0.086915
    9.000000    2.924110    3.042541    2.844983   -0.466074   -0.600439    0.361641
    9.100000    2.175781    2.534814    2.138917   -0.090135   -0.020595    0.091712
    9.200000    2.325867    2.589303    2.510970   -0.013261   -0.312971    0.119814
    9.300000    2.258663    2.047424    2.809083   -0.136712    0.037066   -0.072736
    9.400000    2.233664    2.585590    2.402345    0.053930   -0.203094   -0.107244
    9.500000    2.016737    2.056259    1.911832   -0.228239    0.054515    0.082212
    9.600000    2.578704    2.561157    3.518132   -0.147422    0.269944   -0.410242
    9.700000    2.439418    2.376460    2.708078   -0.013406    0.120237    0.013840
    9.800000    2.552934    4.332200    2.859901    0.064392    0.056100    0.210302
    9.900000    2.929212    3.383593    2.974349    0.050932    0.345962   -0.128393
   10.000000    2.825200    4.065257    3.363865   -0.325176    0.887811   -0.580417
   10.100000    3.661882    4.105296    2.808486   -0.415631    0.251325   -0.326048
   10.200000    4.892127    4.636671    4.187025   -0.049139    0.204206   -0.052096
   10.300000    3.761804    4.673642    3.858027   -0.973047    0.671980   -0.964248
   10.400000    4.223957    5.050974    3.724870   -0.662502    0.856217   -0.371463
   10.500000    2.614609    6.422207    3.420304    0.094153    0.581389   -0.265770
   10.600000    3.188333    5.902715    2.973225    0.884238    0.192365   -0.135758
   10.700000    2.709605    4.153576    2.651099   -0.023053   -0.406811    0.334497
   10.800000    4.061705    4.340367    3.288804    1.107043   -1.307573   -0.916586
   10.900000    2.587315    2.231474    2.092613   -0.079568   -0.173521   -0.054684
   11.000000    2.542920    2.429890    2.466704    0.094549   -0.332206    0.004480
   11.100000    2.680112    2.287013    1.978973    0.173893   -0.209042    0.063660
   11.200000    2.526475    2.517487    2.076468    0.149441   -0.102608   -0.108277
   11.300000    2.206067    1.954594    2.094456    0.183815    0.003634   -0.158624
   11.400000    2.715835    2.094049    2.249786    0.134579   -0.132456   -0.305976
   11.500000    2.433213    2.101161    2.062622    0.050320   -0.208188   -0.098695
   11.600000    2.274996    1.975342    2.683715   -0.086883   -0.329438   -0.047530
   11.700000    2.202634    1.972417    1.722269   -0.067507   -0.151550   -0.143972
   11.800000    2.806066    2.133848    2.879752   -0.169177    0.014685   -0.644666
   12.000000    1.888677    1.707219    1.752879   -0.017672   -0.018470   -0.175859
   12.500000    2.783275    2.262300    2.714852   -0.087218   -0.405976   -0.154681
   13.000000    1.600674    1.695465    1.940285    0.092567   -0.130728   -0.268570
   13.500000    1.345891    1.351980    1.255777    0.013738   -0.055786   -0.161177
   14.000000    1.375721    1.267069    1.214153   -0.012954   -0.038839   -0.094367
   14.500000    1.315785    1.209040    1.339786   -0.036835    0.013639   -0.027476
   15.000000    1.238261    1.068597    1.122574   -0.041259   -0.111203   -0.067745
   15.500000    1.254482    1.060386    1.100388    0.041182   -0.030091   -0.112489
   16.000000    0.870655    0.896674    0.835216    0.036215   -0.057837   -0.038420
   16.500000    0.870615    0.787792    0.818856    0.002394   -0.020617    0.021046
   17.000000    0.694834    0.611115    0.637602    0.059375   -0.003904   -0.040858
   17.500000    0.727912    0.663148    0.663058    0.008339   -0.022769    0.008689
   18.000000    0.754634    0.703890    0.757180    0.061386   -0.012683   -0.067130
   18.500000    0.641062    0.590763    0.636835    0.001003   -0.022439   -0.029969
   19.000000    0.544878    0.544613    0.585245   -0.002518   -0.016035   -0.040874
   19.500000    0.550772    0.542750    0.564460    0.009112   -0.012766    0.007362
   20.000000    0.567064    0.623926    0.580863    0.029970   -0.003131    0.005551
   20.500000    0.557001    0.615552    0.551162    0.033782   -0.014677   -0.000157
   21.000000    0.545674    0.613912    0.551653    0.001371    0.005564   -0.015768
   21.500000    0.577553    0.641353    0.547899    0.011831    0.029119   -0.005344
   22.000000    0.598713    0.602662    0.510129   -0.008382    0.015544   -0.040377
   22.500000    0.574478    0.589216    0.515784   -0.021549    0.034755   -0.004108
   23.000000    0.575378    0.507511    0.467827    0.038492   -0.003755   -0.016622
   23.500000    0.503366    0.406430    0.503661    0.012906   -0.015527    0.001234
   24.000000    0.444864    0.414390    0.476706    0.042339    0.001455    0.052378
```

Every transition under 30 eV was moved up by the 0.727 eV that brings the gap to HSE06's, with its dipole kept, and ε₁ was found again. That takes the mean static permittivity from 4.42 to 4.00, with principal values from 3.49 to 4.50.

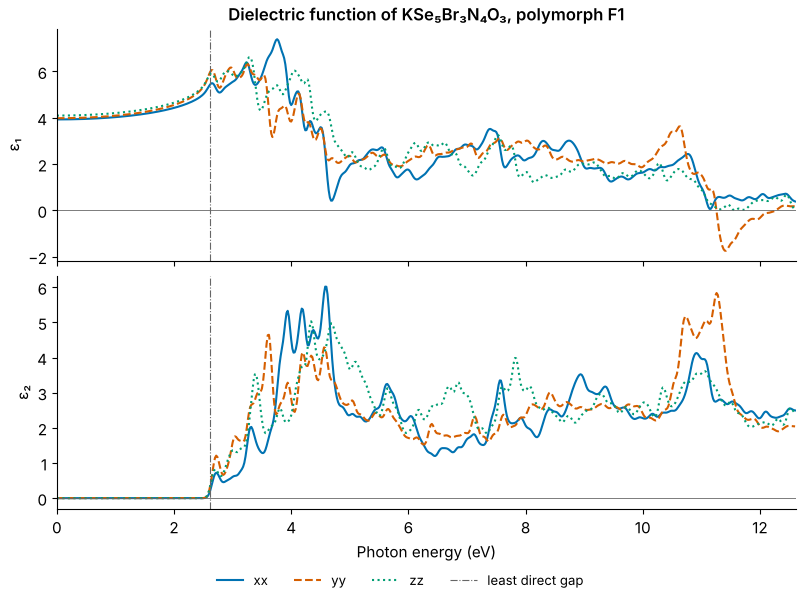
The real (top) and imaginary (bottom) diagonal parts of the dielectric tensor from independent transitions in r²SCAN+rVV10, moved up by 0.73 eV to HSE06's gap, smoothed by 0.05 eV.

The table gives the tensor that results, in the axes above, each value as a mean over 0.02 eV. The complex index is n + ik = √ε, the absorption coefficient is α = 4πk/λ, and the reflectance face on is |(√ε − 1)/(√ε + 1)|². In the table n, k and α are those of the mean of the tensor's diagonal, and R is the mean over its three principal polarisations.

| Energy (eV) | ε₁ xx | ε₁ yy | ε₁ zz | ε₁ xy | ε₁ xz | ε₁ yz | ε₂ xx | ε₂ yy | ε₂ zz | ε₂ xy | ε₂ xz | ε₂ yz | n | k | α (1/µm) | R (%) |
| --- | --- | --- | --- | --- | --- | --- | --- | --- | --- | --- | --- | --- | --- | --- | --- | --- |
| 0.0 | 3.93 | 3.98 | 4.09 | -0.06 | 0.46 | 0.17 | 0.00 | 0.00 | 0.00 | 0.00 | 0.00 | 0.00 | 2.000 | 0.000 | 0.00 | 11.1 |
| 0.5 | 3.95 | 4.01 | 4.12 | -0.07 | 0.47 | 0.17 | 0.00 | 0.00 | 0.00 | 0.00 | 0.00 | 0.00 | 2.006 | 0.000 | 0.00 | 11.2 |
| 1.0 | 4.03 | 4.09 | 4.20 | -0.07 | 0.50 | 0.18 | 0.00 | 0.00 | 0.00 | 0.00 | 0.00 | 0.00 | 2.026 | 0.000 | 0.00 | 11.5 |
| 1.5 | 4.17 | 4.25 | 4.36 | -0.08 | 0.56 | 0.20 | 0.00 | 0.00 | 0.00 | 0.00 | 0.00 | 0.00 | 2.064 | 0.000 | 0.00 | 12.0 |
| 1.7 | 4.25 | 4.35 | 4.46 | -0.08 | 0.60 | 0.21 | 0.00 | 0.00 | 0.00 | 0.00 | 0.00 | 0.00 | 2.086 | 0.000 | 0.00 | 12.3 |
| 1.8 | 4.30 | 4.41 | 4.51 | -0.09 | 0.62 | 0.21 | 0.00 | 0.00 | 0.00 | 0.00 | 0.00 | 0.00 | 2.099 | 0.000 | 0.00 | 12.5 |
| 1.9 | 4.36 | 4.47 | 4.58 | -0.09 | 0.65 | 0.22 | 0.00 | 0.00 | 0.00 | 0.00 | 0.00 | 0.00 | 2.114 | 0.000 | 0.00 | 12.7 |
| 2.0 | 4.42 | 4.55 | 4.65 | -0.10 | 0.68 | 0.23 | 0.00 | 0.00 | 0.00 | 0.00 | 0.00 | 0.00 | 2.131 | 0.000 | 0.00 | 13.0 |
| 2.1 | 4.50 | 4.64 | 4.74 | -0.10 | 0.71 | 0.24 | 0.00 | 0.00 | 0.00 | 0.00 | 0.00 | 0.00 | 2.151 | 0.000 | 0.00 | 13.3 |
| 2.2 | 4.58 | 4.75 | 4.84 | -0.11 | 0.76 | 0.25 | 0.00 | 0.00 | 0.00 | 0.00 | 0.00 | 0.00 | 2.174 | 0.000 | 0.00 | 13.6 |
| 2.3 | 4.69 | 4.88 | 4.96 | -0.13 | 0.81 | 0.26 | 0.00 | 0.00 | 0.00 | 0.00 | 0.00 | 0.00 | 2.201 | 0.000 | 0.00 | 14.0 |
| 2.4 | 4.82 | 5.06 | 5.12 | -0.15 | 0.88 | 0.27 | 0.00 | 0.00 | 0.00 | 0.00 | 0.00 | 0.00 | 2.236 | 0.000 | 0.00 | 14.5 |
| 2.5 | 5.00 | 5.31 | 5.35 | -0.20 | 0.99 | 0.27 | 0.00 | 0.00 | 0.00 | 0.00 | 0.00 | 0.00 | 2.284 | 0.000 | 0.00 | 15.1 |
| 2.6 | 5.34 | 5.83 | 5.83 | -0.36 | 1.23 | 0.19 | 0.00 | 0.00 | 0.00 | 0.00 | 0.00 | 0.00 | 2.381 | 0.000 | 0.00 | 16.5 |
| 2.7 | 5.42 | 5.99 | 5.48 | -0.38 | 1.08 | 0.42 | 1.02 | 1.62 | 1.14 | -0.89 | 0.66 | -0.62 | 2.387 | 0.264 | 7.23 | 17.3 |
| 2.8 | 5.05 | 5.16 | 5.69 | 0.45 | 1.06 | 0.92 | 0.41 | 0.50 | 0.51 | -0.24 | 0.31 | -0.09 | 2.305 | 0.102 | 2.91 | 15.4 |
| 2.9 | 5.40 | 6.02 | 6.10 | 0.48 | 1.32 | 1.21 | 0.66 | 1.07 | 1.21 | 0.41 | 0.74 | 0.80 | 2.425 | 0.202 | 5.94 | 17.2 |
| 3.0 | 5.76 | 6.85 | 6.11 | -0.49 | 1.26 | 0.16 | 0.62 | 1.69 | 1.54 | -0.07 | 0.78 | 0.64 | 2.511 | 0.256 | 7.78 | 18.8 |
| 3.1 | 5.98 | 5.88 | 6.21 | -0.22 | 1.15 | 0.07 | 0.38 | 0.95 | 0.98 | 0.20 | 0.46 | 0.36 | 2.459 | 0.157 | 4.92 | 17.8 |
| 3.2 | 6.10 | 5.78 | 5.99 | 0.04 | 1.04 | 0.14 | 0.58 | 0.94 | 1.07 | -0.22 | 0.50 | -0.24 | 2.447 | 0.176 | 5.71 | 17.7 |
| 3.3 | 5.40 | 5.55 | 6.48 | 0.35 | 1.56 | 0.27 | 2.93 | 3.73 | 2.49 | 0.75 | 0.76 | 0.81 | 2.487 | 0.613 | 20.52 | 20.3 |
| 3.4 | 5.26 | 6.67 | 4.62 | -0.68 | -0.33 | 1.46 | 1.48 | 2.99 | 4.17 | -0.57 | 0.61 | 0.94 | 2.422 | 0.595 | 20.49 | 19.8 |
| 3.5 | 5.67 | 5.85 | 4.13 | 0.56 | 1.18 | 0.60 | 1.46 | 2.71 | 2.17 | -0.56 | 0.78 | -0.09 | 2.329 | 0.453 | 16.07 | 17.3 |
| 3.6 | 6.82 | 6.11 | 5.26 | -0.35 | 1.95 | 0.10 | 1.44 | 5.09 | 1.65 | 0.63 | 0.91 | 1.31 | 2.521 | 0.540 | 19.72 | 20.6 |
| 3.7 | 6.92 | 2.82 | 5.24 | 0.05 | 1.26 | 0.35 | 2.00 | 1.74 | 2.15 | 0.23 | 1.79 | 0.52 | 2.276 | 0.432 | 16.20 | 16.2 |
| 3.8 | 7.70 | 4.65 | 5.65 | 0.22 | 1.69 | 0.18 | 4.59 | 3.38 | 3.22 | 0.04 | 2.48 | 1.03 | 2.556 | 0.730 | 28.12 | 21.7 |
| 3.9 | 8.54 | 5.74 | 5.74 | 0.20 | 1.55 | 0.88 | 4.16 | 2.40 | 1.55 | 0.06 | 1.81 | 0.67 | 2.634 | 0.513 | 20.29 | 21.1 |
| 4.0 | 3.90 | 3.28 | 5.68 | 1.05 | 0.42 | 0.40 | 2.46 | 2.05 | 1.63 | -0.25 | 0.78 | 0.39 | 2.126 | 0.481 | 19.51 | 15.5 |
| 4.1 | 5.12 | 5.01 | 5.49 | 1.19 | -0.20 | 0.70 | 3.61 | 2.30 | 3.61 | 0.65 | 2.06 | 0.90 | 2.377 | 0.668 | 27.75 | 19.8 |
| 4.2 | 3.52 | 3.29 | 4.72 | -0.94 | -0.55 | -0.08 | 6.90 | 5.53 | 4.73 | 3.22 | 3.36 | 2.51 | 2.317 | 1.234 | 52.55 | 25.2 |
| 4.3 | 4.55 | 4.96 | 7.16 | -1.46 | 0.28 | -0.08 | 3.72 | 3.83 | 5.44 | 1.10 | 2.44 | 1.77 | 2.510 | 0.862 | 37.58 | 23.2 |
| 4.4 | 3.08 | 2.84 | 3.48 | -1.51 | -0.77 | -0.95 | 4.35 | 3.40 | 3.77 | 0.67 | 2.57 | 1.16 | 2.011 | 0.955 | 42.59 | 21.1 |
| 4.5 | 4.18 | 4.24 | 4.41 | -0.79 | -0.76 | -0.90 | 3.94 | 3.16 | 4.03 | -0.72 | 1.00 | 0.93 | 2.229 | 0.832 | 37.96 | 20.6 |
| 4.6 | 1.73 | 1.15 | 4.06 | -0.27 | -0.56 | -1.03 | 6.20 | 4.53 | 3.87 | -1.81 | 2.51 | -0.60 | 1.962 | 1.241 | 57.84 | 24.6 |
| 4.7 | 0.27 | 2.61 | 3.12 | 0.26 | -2.00 | -0.23 | 3.24 | 3.76 | 5.47 | 0.33 | 1.21 | 0.89 | 1.819 | 1.143 | 54.43 | 23.2 |
| 4.8 | 1.14 | 1.94 | 3.13 | 0.11 | -1.85 | -0.42 | 2.59 | 3.09 | 5.14 | -0.16 | 1.12 | 0.71 | 1.765 | 1.022 | 49.72 | 20.0 |
| 4.9 | 1.42 | 2.34 | 2.76 | -0.26 | -2.07 | -0.69 | 2.51 | 2.54 | 4.27 | 0.12 | 0.98 | 0.23 | 1.727 | 0.899 | 44.66 | 19.2 |
| 5.0 | 2.25 | 2.65 | 2.42 | -0.11 | -1.57 | -0.29 | 2.21 | 2.62 | 3.39 | 0.13 | 0.20 | -0.03 | 1.747 | 0.784 | 39.75 | 16.1 |
| 5.1 | 1.77 | 1.39 | 1.76 | -0.13 | -1.43 | -0.98 | 1.96 | 2.19 | 3.79 | -0.10 | 0.59 | 0.38 | 1.542 | 0.859 | 44.41 | 16.6 |
| 5.2 | 2.01 | 2.05 | 1.54 | -0.45 | -1.51 | -0.51 | 2.33 | 2.67 | 3.08 | -0.15 | 0.37 | 0.30 | 1.603 | 0.840 | 44.25 | 17.1 |
| 5.3 | 2.51 | 2.33 | 1.37 | -0.06 | -1.43 | -0.59 | 2.21 | 2.38 | 3.52 | -0.63 | 0.05 | -0.32 | 1.655 | 0.817 | 43.90 | 15.9 |
| 5.4 | 2.86 | 2.84 | 1.87 | -0.42 | -0.90 | -0.09 | 2.72 | 2.64 | 2.88 | -0.53 | -0.23 | 0.14 | 1.768 | 0.776 | 42.47 | 14.9 |
| 5.5 | 2.49 | 2.27 | 2.23 | 0.12 | -1.09 | -0.26 | 2.53 | 2.45 | 2.20 | -0.59 | -0.04 | 0.18 | 1.684 | 0.710 | 39.60 | 13.4 |
| 5.6 | 2.83 | 2.69 | 3.21 | -0.35 | -0.48 | -0.53 | 3.38 | 2.26 | 2.65 | -0.63 | -0.51 | 0.31 | 1.860 | 0.743 | 42.17 | 14.8 |
| 5.7 | 1.81 | 1.80 | 1.62 | 0.23 | -0.28 | -0.63 | 2.57 | 2.26 | 2.39 | -0.22 | -0.60 | 0.07 | 1.536 | 0.784 | 45.29 | 13.0 |
| 5.8 | 1.10 | 1.93 | 2.00 | 0.24 | 0.04 | -0.52 | 2.44 | 2.15 | 2.42 | -0.39 | 0.21 | 0.07 | 1.508 | 0.775 | 45.56 | 13.0 |
| 5.9 | 1.71 | 1.96 | 2.04 | 0.13 | -0.41 | -0.61 | 2.27 | 1.90 | 1.95 | -0.62 | 0.37 | -0.17 | 1.532 | 0.666 | 39.84 | 11.2 |
| 6.0 | 2.18 | 2.32 | 2.70 | 0.24 | -0.53 | -0.36 | 2.52 | 2.03 | 2.18 | -0.37 | 0.43 | -0.38 | 1.686 | 0.665 | 40.44 | 12.4 |
| 6.1 | 1.15 | 2.41 | 2.87 | 0.54 | -0.62 | -0.08 | 2.50 | 1.67 | 1.79 | -0.41 | 0.35 | -0.33 | 1.592 | 0.624 | 38.55 | 12.4 |
| 6.2 | 1.33 | 2.00 | 1.95 | 0.07 | -1.07 | -0.65 | 1.58 | 1.44 | 2.53 | -0.36 | 0.32 | -0.17 | 1.469 | 0.629 | 39.56 | 11.1 |
| 6.3 | 1.39 | 2.61 | 2.74 | 0.49 | -0.67 | -0.69 | 1.36 | 1.41 | 2.24 | -0.51 | -0.11 | -0.08 | 1.589 | 0.526 | 33.56 | 9.6 |
| 6.4 | 1.82 | 2.16 | 2.60 | 0.39 | -0.82 | -0.10 | 1.49 | 3.45 | 3.25 | 0.33 | -0.31 | -1.28 | 1.687 | 0.809 | 52.45 | 13.7 |
| 6.5 | 2.50 | 2.67 | 3.08 | 0.17 | -0.64 | -0.13 | 1.22 | 2.01 | 3.07 | -0.31 | -0.18 | -0.38 | 1.761 | 0.595 | 39.22 | 11.6 |
| 6.6 | 2.38 | 2.62 | 3.47 | 0.59 | -0.90 | -0.37 | 1.21 | 1.59 | 2.15 | -0.04 | -0.11 | -0.08 | 1.746 | 0.472 | 31.59 | 10.1 |
| 6.7 | 2.39 | 2.38 | 2.97 | 0.44 | -0.23 | 0.05 | 1.34 | 1.64 | 2.73 | 0.09 | -0.39 | -0.41 | 1.701 | 0.560 | 38.00 | 10.5 |
| 6.8 | 2.94 | 2.76 | 3.40 | 0.39 | -0.51 | -0.38 | 1.16 | 1.79 | 2.09 | 0.08 | -0.13 | -0.20 | 1.803 | 0.467 | 32.16 | 10.6 |
| 6.9 | 2.61 | 2.70 | 1.75 | 0.45 | -0.28 | -0.02 | 1.17 | 1.87 | 1.83 | 0.26 | 0.07 | -0.32 | 1.614 | 0.504 | 35.22 | 9.2 |
| 7.0 | 2.77 | 2.38 | 1.38 | 0.37 | -0.52 | 0.34 | 1.97 | 1.97 | 2.71 | -0.05 | 0.21 | -0.52 | 1.626 | 0.682 | 48.38 | 12.9 |
| 7.1 | 3.22 | 3.30 | 1.40 | 0.69 | 0.00 | 0.20 | 1.53 | 2.28 | 1.93 | 0.50 | -0.39 | -0.28 | 1.717 | 0.557 | 40.07 | 11.2 |
| 7.2 | 2.76 | 2.04 | 2.19 | -0.22 | 0.10 | 0.40 | 1.25 | 1.59 | 1.57 | 0.17 | 0.05 | -0.46 | 1.594 | 0.462 | 33.69 | 8.9 |
| 7.3 | 3.01 | 2.67 | 2.01 | 0.03 | 0.20 | 0.71 | 1.38 | 2.44 | 2.13 | 0.47 | 0.36 | 1.12 | 1.704 | 0.582 | 43.06 | 10.9 |
| 7.4 | 3.78 | 3.17 | 2.92 | -0.11 | 0.03 | 0.18 | 2.52 | 1.58 | 2.44 | -0.17 | 0.24 | -0.10 | 1.902 | 0.573 | 43.00 | 13.1 |
| 7.5 | 3.61 | 2.72 | 3.25 | 0.36 | 0.66 | 0.06 | 1.93 | 1.54 | 1.67 | -0.19 | -0.08 | 0.17 | 1.846 | 0.464 | 35.25 | 11.4 |
| 7.6 | 1.43 | 3.14 | 2.69 | 0.31 | -0.83 | 0.21 | 3.48 | 2.78 | 3.57 | 1.16 | 1.15 | 0.63 | 1.801 | 0.909 | 70.01 | 17.1 |
| 7.7 | 1.99 | 2.41 | 2.95 | -0.36 | -1.02 | -0.36 | 2.27 | 1.76 | 4.03 | 0.07 | 0.07 | -0.54 | 1.745 | 0.770 | 60.06 | 14.3 |
| 7.8 | 2.40 | 2.81 | 4.07 | 0.02 | -0.18 | 0.42 | 2.04 | 2.06 | 4.15 | 0.10 | 0.28 | 0.57 | 1.902 | 0.723 | 57.17 | 14.5 |
| 7.9 | 2.71 | 3.21 | 1.76 | -0.04 | -0.57 | -0.17 | 2.66 | 2.83 | 3.29 | 0.28 | 0.49 | 0.05 | 1.796 | 0.815 | 65.23 | 16.1 |
| 8.0 | 2.12 | 3.22 | 1.74 | -0.03 | -0.32 | -0.10 | 1.75 | 2.01 | 2.73 | 0.09 | 0.03 | -0.20 | 1.668 | 0.649 | 52.63 | 12.0 |
| 8.1 | 2.16 | 2.79 | 1.25 | -0.19 | -0.57 | 0.23 | 1.97 | 2.65 | 3.63 | -0.13 | -0.09 | 0.06 | 1.659 | 0.828 | 67.99 | 15.1 |
| 8.2 | 2.54 | 2.61 | 1.59 | 0.10 | -0.45 | 0.04 | 1.56 | 2.67 | 2.66 | -0.15 | -0.04 | -0.03 | 1.652 | 0.695 | 57.74 | 12.6 |
| 8.3 | 3.17 | 2.92 | 1.96 | 0.17 | -0.18 | 0.62 | 2.18 | 2.44 | 2.38 | 0.28 | 0.46 | 0.32 | 1.766 | 0.660 | 55.53 | 13.0 |
| 8.4 | 2.82 | 2.86 | 1.65 | -0.04 | -0.84 | 0.07 | 2.79 | 3.54 | 2.79 | 0.03 | 0.19 | 0.10 | 1.781 | 0.854 | 72.67 | 16.6 |
| 8.5 | 2.76 | 2.23 | 1.62 | -0.02 | -0.75 | 0.13 | 2.37 | 2.99 | 2.32 | 0.09 | -0.13 | 0.09 | 1.671 | 0.766 | 65.98 | 14.0 |
| 8.6 | 2.52 | 2.28 | 1.33 | 0.01 | -0.63 | -0.39 | 2.02 | 2.49 | 2.03 | 0.05 | -0.19 | 0.26 | 1.586 | 0.687 | 59.93 | 12.1 |
| 8.7 | 2.94 | 2.21 | 1.90 | -0.46 | -0.79 | 0.13 | 2.49 | 2.91 | 2.41 | 0.02 | -0.46 | 0.61 | 1.711 | 0.761 | 67.13 | 13.8 |
| 8.8 | 2.93 | 2.07 | 1.56 | -0.18 | -0.50 | -0.51 | 3.09 | 2.65 | 2.28 | -0.30 | -0.65 | -0.02 | 1.679 | 0.796 | 70.95 | 14.2 |
| 8.9 | 2.57 | 2.34 | 2.07 | 0.02 | -0.45 | -0.33 | 3.41 | 2.53 | 2.20 | -0.19 | -0.51 | 0.01 | 1.718 | 0.790 | 71.28 | 14.1 |
| 9.0 | 1.72 | 2.05 | 2.14 | 0.33 | -0.36 | -0.37 | 3.45 | 2.43 | 2.31 | -0.33 | -0.84 | -0.10 | 1.634 | 0.835 | 76.20 | 14.3 |
| 9.1 | 2.05 | 2.19 | 1.86 | 0.25 | 0.10 | -0.27 | 2.97 | 2.57 | 2.52 | -0.10 | -0.73 | -0.25 | 1.644 | 0.818 | 75.45 | 14.1 |
| 9.2 | 2.03 | 2.48 | 2.32 | 0.19 | 0.11 | -0.33 | 3.05 | 2.75 | 3.09 | -0.03 | -0.14 | -0.59 | 1.734 | 0.854 | 79.66 | 15.4 |
| 9.3 | 1.95 | 2.14 | 1.65 | 0.13 | 0.02 | -0.06 | 3.24 | 2.92 | 3.48 | -0.01 | -0.63 | 0.20 | 1.681 | 0.955 | 90.04 | 16.9 |
| 9.4 | 1.24 | 1.93 | 1.43 | -0.12 | 0.15 | -0.12 | 3.55 | 2.58 | 2.64 | -0.06 | -0.42 | -0.25 | 1.556 | 0.940 | 89.55 | 16.1 |
| 9.5 | 1.23 | 1.99 | 1.35 | -0.19 | 0.23 | -0.25 | 2.62 | 2.67 | 2.87 | -0.21 | -0.25 | 0.02 | 1.523 | 0.893 | 85.96 | 15.2 |
| 9.6 | 1.51 | 1.98 | 1.52 | -0.06 | 0.28 | -0.05 | 2.50 | 2.47 | 2.22 | 0.09 | -0.01 | -0.20 | 1.515 | 0.790 | 76.85 | 12.9 |
| 9.7 | 1.48 | 2.37 | 1.65 | -0.15 | 0.01 | -0.13 | 2.77 | 2.68 | 2.80 | -0.26 | 0.33 | -0.29 | 1.603 | 0.858 | 84.39 | 14.7 |
| 9.8 | 1.41 | 1.98 | 1.27 | 0.06 | -0.14 | 0.24 | 2.47 | 2.84 | 2.66 | -0.26 | 0.17 | -0.15 | 1.522 | 0.872 | 86.66 | 14.7 |
| 9.9 | 1.68 | 2.02 | 1.79 | 0.00 | -0.15 | 0.07 | 2.31 | 2.80 | 2.61 | -0.01 | 0.11 | -0.21 | 1.580 | 0.816 | 81.85 | 13.7 |
| 10.0 | 1.52 | 1.62 | 1.53 | 0.06 | -0.26 | 0.25 | 2.18 | 2.34 | 2.72 | -0.18 | -0.07 | 0.11 | 1.488 | 0.811 | 82.19 | 13.2 |
| 10.1 | 1.71 | 2.17 | 1.20 | 0.13 | -0.24 | 0.21 | 2.23 | 2.29 | 2.68 | -0.05 | -0.14 | -0.08 | 1.522 | 0.790 | 80.82 | 13.2 |
| 10.2 | 1.43 | 2.26 | 1.45 | -0.03 | -0.11 | 0.31 | 2.51 | 2.23 | 2.33 | -0.11 | 0.07 | 0.20 | 1.521 | 0.776 | 80.19 | 12.8 |
| 10.3 | 1.97 | 2.84 | 2.51 | 0.08 | -0.57 | 0.49 | 2.50 | 2.32 | 3.20 | -0.14 | -0.03 | 0.17 | 1.740 | 0.767 | 80.09 | 14.4 |
| 10.4 | 1.92 | 2.72 | 1.14 | 0.08 | -0.01 | -0.19 | 2.39 | 2.47 | 2.70 | 0.03 | 0.02 | 0.26 | 1.597 | 0.789 | 83.14 | 13.9 |
| 10.5 | 1.90 | 3.96 | 1.61 | 0.25 | -0.28 | 0.08 | 2.64 | 3.20 | 2.53 | -0.19 | 0.17 | -0.04 | 1.765 | 0.790 | 84.06 | 15.3 |
| 10.6 | 2.33 | 3.46 | 1.92 | 0.13 | -0.48 | 0.47 | 2.65 | 3.32 | 3.10 | -0.11 | -0.24 | 0.29 | 1.808 | 0.836 | 89.86 | 16.1 |
| 10.7 | 2.35 | 1.77 | 1.55 | -0.07 | -0.55 | 0.38 | 2.83 | 5.33 | 3.57 | -0.08 | -0.30 | 0.51 | 1.766 | 1.107 | 120.05 | 20.3 |
| 10.8 | 2.54 | 1.30 | 1.03 | 0.05 | -0.10 | 0.14 | 3.19 | 3.90 | 3.03 | -0.35 | -0.36 | 0.52 | 1.638 | 1.029 | 112.65 | 18.6 |
| 10.9 | 2.09 | 1.77 | 1.61 | 0.14 | -0.06 | -0.03 | 4.19 | 3.57 | 3.40 | -0.07 | 0.03 | 0.05 | 1.727 | 1.077 | 119.04 | 19.6 |
| 11.0 | 0.88 | 1.44 | 1.23 | -0.69 | -0.62 | 0.25 | 3.86 | 4.92 | 3.15 | 0.48 | -0.26 | 0.69 | 1.634 | 1.218 | 135.77 | 22.4 |
| 11.1 | 0.15 | 0.45 | 0.32 | 0.49 | 0.39 | -0.56 | 4.13 | 5.63 | 3.43 | -0.99 | -0.74 | 1.45 | 1.535 | 1.432 | 161.13 | 26.0 |
| 11.2 | 0.28 | 1.51 | 0.28 | 0.57 | 0.25 | -0.91 | 2.44 | 4.98 | 2.95 | 0.10 | -0.20 | 0.79 | 1.452 | 1.191 | 135.17 | 21.8 |
| 11.3 | 0.66 | -1.28 | 0.09 | 0.37 | 0.28 | -0.95 | 2.72 | 5.36 | 2.75 | 0.44 | -0.13 | 0.04 | 1.311 | 1.377 | 157.72 | 26.5 |
| 11.4 | 0.55 | -1.98 | 0.15 | -0.25 | 0.27 | -0.87 | 2.87 | 4.20 | 2.66 | 0.33 | 0.28 | -0.31 | 1.192 | 1.360 | 157.09 | 28.4 |
| 11.5 | 0.92 | -1.09 | 0.31 | 0.32 | -0.43 | -0.69 | 2.79 | 3.20 | 3.29 | -0.03 | 0.22 | -0.68 | 1.253 | 1.235 | 143.89 | 26.3 |
| 11.6 | 0.56 | -1.20 | 0.05 | -0.06 | -0.07 | -0.11 | 2.77 | 2.41 | 2.46 | -0.05 | -0.25 | -0.27 | 1.086 | 1.174 | 138.00 | 25.6 |
| 11.7 | 0.38 | -0.71 | -0.04 | 0.19 | -0.21 | -0.02 | 2.52 | 2.46 | 2.41 | 0.04 | 0.11 | -0.44 | 1.082 | 1.138 | 134.91 | 23.6 |
| 11.8 | 0.76 | -0.42 | 0.14 | 0.16 | -0.12 | -0.07 | 2.44 | 2.23 | 2.05 | 0.07 | 0.02 | -0.19 | 1.097 | 1.020 | 122.03 | 20.2 |
| 11.9 | 0.45 | -0.30 | 0.38 | 0.06 | -0.23 | -0.12 | 2.47 | 2.30 | 2.05 | 0.04 | -0.08 | -0.13 | 1.108 | 1.026 | 123.78 | 19.8 |
| 12.0 | 0.64 | -0.38 | 0.40 | 0.10 | -0.24 | -0.08 | 2.12 | 1.93 | 2.14 | 0.11 | -0.21 | 0.03 | 1.073 | 0.963 | 117.15 | 19.0 |
| 12.1 | 0.70 | -0.01 | 0.44 | -0.08 | -0.13 | -0.22 | 2.79 | 2.17 | 2.27 | 0.34 | -0.31 | -0.07 | 1.186 | 1.015 | 124.52 | 18.8 |
| 12.2 | 0.70 | 0.05 | 0.54 | -0.10 | 0.04 | -0.19 | 2.40 | 1.94 | 2.01 | 0.10 | -0.16 | -0.15 | 1.138 | 0.930 | 115.03 | 16.8 |
| 12.3 | 0.67 | 0.07 | 0.63 | -0.09 | -0.13 | -0.22 | 2.23 | 1.78 | 2.52 | -0.06 | 0.00 | -0.13 | 1.158 | 0.939 | 117.10 | 17.1 |
| 12.4 | 0.61 | 0.19 | 0.31 | -0.06 | -0.39 | 0.02 | 2.27 | 1.94 | 1.83 | -0.07 | -0.08 | -0.20 | 1.100 | 0.915 | 115.00 | 16.7 |
| 12.5 | 0.58 | 0.13 | 0.51 | -0.07 | -0.08 | 0.00 | 2.75 | 2.03 | 3.08 | -0.09 | -0.94 | 0.03 | 1.237 | 1.059 | 134.21 | 19.2 |
| 12.6 | 0.34 | 0.19 | -0.03 | 0.08 | -0.03 | -0.05 | 2.51 | 2.04 | 2.36 | -0.15 | 0.03 | -0.20 | 1.113 | 1.035 | 132.20 | 19.6 |
| 13.0 | 0.56 | 0.34 | 0.45 | -0.05 | 0.05 | -0.04 | 3.32 | 2.53 | 2.47 | 0.36 | -0.36 | -0.37 | 1.277 | 1.086 | 143.13 | 19.6 |
| 13.5 | 0.19 | -0.07 | -0.02 | -0.10 | -0.27 | 0.03 | 3.01 | 1.86 | 2.30 | 0.23 | 0.28 | -0.08 | 1.100 | 1.086 | 148.63 | 21.2 |
| 14.0 | -0.22 | -0.18 | -0.20 | -0.08 | 0.05 | -0.09 | 1.55 | 1.41 | 1.48 | 0.03 | -0.09 | 0.01 | 0.804 | 0.920 | 130.54 | 21.6 |
| 14.5 | -0.13 | -0.13 | -0.08 | 0.03 | 0.03 | -0.02 | 1.30 | 1.35 | 1.21 | 0.00 | -0.11 | -0.07 | 0.767 | 0.838 | 123.21 | 19.8 |
| 15.0 | -0.06 | 0.04 | 0.09 | -0.02 | 0.03 | -0.01 | 1.27 | 1.07 | 1.15 | -0.03 | -0.05 | 0.00 | 0.771 | 0.755 | 114.76 | 16.8 |
| 15.5 | -0.02 | -0.04 | 0.00 | 0.06 | 0.00 | -0.02 | 1.30 | 1.14 | 1.18 | -0.02 | -0.05 | -0.02 | 0.771 | 0.783 | 122.93 | 17.7 |
| 16.0 | 0.04 | 0.16 | 0.12 | 0.04 | -0.02 | 0.04 | 1.03 | 0.97 | 0.94 | 0.01 | -0.03 | -0.02 | 0.738 | 0.663 | 107.58 | 14.7 |
| 16.5 | 0.07 | 0.19 | 0.10 | 0.02 | 0.09 | -0.01 | 0.98 | 0.97 | 0.90 | 0.01 | -0.01 | -0.07 | 0.736 | 0.647 | 108.19 | 14.3 |
| 17.0 | 0.24 | 0.18 | 0.12 | 0.00 | 0.10 | 0.05 | 1.00 | 0.88 | 0.87 | 0.06 | 0.03 | 0.02 | 0.747 | 0.614 | 105.77 | 13.1 |
| 17.5 | 0.21 | 0.21 | 0.20 | 0.01 | 0.02 | 0.03 | 0.79 | 0.81 | 0.79 | 0.00 | -0.03 | 0.03 | 0.719 | 0.556 | 98.54 | 11.9 |
| 18.0 | 0.29 | 0.26 | 0.26 | 0.02 | 0.05 | 0.01 | 0.77 | 0.75 | 0.74 | -0.03 | -0.03 | -0.01 | 0.730 | 0.514 | 93.80 | 10.4 |
| 18.5 | 0.15 | 0.32 | 0.36 | 0.03 | 0.01 | 0.06 | 0.81 | 0.76 | 0.78 | -0.05 | 0.04 | -0.02 | 0.744 | 0.527 | 98.80 | 10.5 |
| 19.0 | 0.26 | 0.35 | 0.28 | -0.02 | 0.06 | 0.02 | 0.65 | 0.63 | 0.63 | 0.01 | -0.02 | -0.01 | 0.706 | 0.450 | 86.61 | 9.4 |
| 19.5 | 0.31 | 0.36 | 0.31 | -0.03 | 0.07 | 0.02 | 0.67 | 0.68 | 0.63 | 0.03 | -0.03 | -0.03 | 0.729 | 0.452 | 89.36 | 8.7 |
| 20.0 | 0.34 | 0.41 | 0.35 | 0.00 | 0.02 | 0.00 | 0.54 | 0.57 | 0.54 | 0.00 | 0.00 | -0.03 | 0.714 | 0.382 | 77.53 | 7.4 |
| 20.5 | 0.42 | 0.41 | 0.38 | -0.01 | 0.01 | 0.05 | 0.55 | 0.60 | 0.54 | 0.03 | 0.05 | 0.01 | 0.740 | 0.380 | 78.97 | 6.7 |
| 21.0 | 0.40 | 0.44 | 0.45 | -0.01 | 0.00 | 0.02 | 0.56 | 0.58 | 0.52 | 0.01 | -0.01 | 0.00 | 0.753 | 0.368 | 78.41 | 6.2 |
| 21.5 | 0.37 | 0.39 | 0.39 | -0.02 | -0.02 | 0.04 | 0.56 | 0.61 | 0.59 | 0.04 | -0.02 | -0.01 | 0.738 | 0.399 | 87.03 | 7.2 |
| 22.0 | 0.46 | 0.41 | 0.41 | -0.01 | 0.03 | 0.04 | 0.62 | 0.62 | 0.58 | 0.01 | -0.02 | -0.01 | 0.765 | 0.398 | 88.82 | 6.6 |
| 22.5 | 0.35 | 0.37 | 0.41 | 0.01 | 0.00 | 0.03 | 0.67 | 0.65 | 0.55 | 0.02 | -0.01 | 0.04 | 0.742 | 0.421 | 95.90 | 7.6 |
| 23.0 | 0.43 | 0.39 | 0.44 | 0.01 | 0.05 | 0.01 | 0.59 | 0.60 | 0.54 | -0.04 | 0.01 | 0.06 | 0.753 | 0.383 | 89.25 | 6.5 |
| 23.5 | 0.39 | 0.32 | 0.43 | 0.04 | -0.01 | -0.02 | 0.56 | 0.51 | 0.51 | 0.00 | -0.01 | -0.02 | 0.718 | 0.367 | 87.49 | 7.0 |
| 24.0 | 0.30 | 0.34 | 0.38 | 0.00 | 0.03 | 0.00 | 0.53 | 0.49 | 0.53 | 0.01 | 0.03 | 0.01 | 0.694 | 0.373 | 90.69 | 7.8 |
| 24.5 | 0.27 | 0.34 | 0.33 | 0.01 | 0.01 | 0.02 | 0.45 | 0.43 | 0.55 | 0.00 | 0.00 | 0.00 | 0.665 | 0.359 | 89.08 | 8.4 |
| 25.0 | 0.29 | 0.36 | 0.28 | -0.01 | 0.03 | 0.00 | 0.36 | 0.38 | 0.40 | 0.00 | 0.00 | 0.01 | 0.633 | 0.302 | 76.52 | 8.3 |

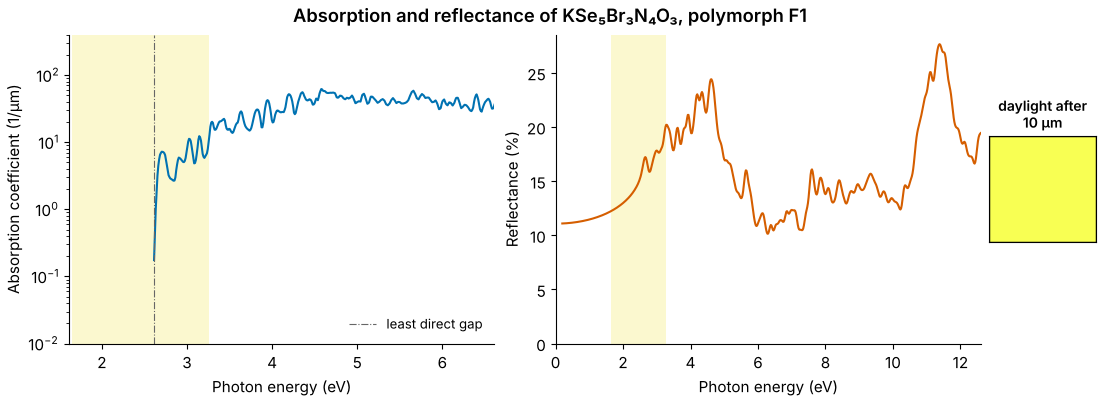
The absorption coefficient of the mean permittivity (left), and the reflectance face on as a mean over polarisations, smoothed by 0.05 eV (middle), moved up by 0.73 eV to HSE06's gap. Yellow marks the visible range. The square is the colour of daylight after 10 µm of the crystal, with no loss to reflection.

Daylight that has passed 10 µm of the crystal has the CIELAB coordinates L* 99, a* -26, b* 80, which is yellow. With no shift it has L* 8, a* 43, b* 13, which is dark red. Daylight and the eye are the CIE's standards, D65 and the observer of 1931.

These are the most prominent peaks of the mean ε₂ between bands below 13 eV, after smoothing by 0.1 eV. The shares are those of the transitions within 0.25 eV of each, by the shells on which they start and end.

| Energy (eV) | ε₂ | Largest shares |
| --- | --- | --- |
| 4.58 | 4.43 | Br p → Se p 27%, O p → Se p 13% and Br p → Br p 13% |
| 9.30 | 2.84 | Se p → Se p 8% |
| 11.00 | 4.09 | N p → N p 19% |

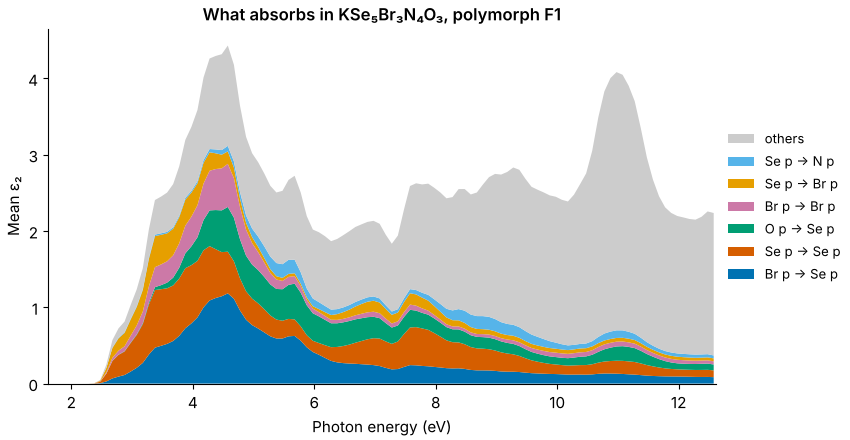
The mean ε₂, moved up by 0.73 eV to HSE06's gap, smoothed by 0.1 eV and split by the shells on which its transitions start and end. The shares are those at the coarser mesh's points, by the states' weights in the atoms' spheres.

#### Energy loss and films

A fast electron loses energy in proportion to −Im(1/ε), which peaks at a plasmon, where ε₁ passes through zero. A peak at which ε₁ stays far from zero comes from transitions between bands, and the main plasmon can lie above the range shown. Local fields, which are left out, move such peaks, and transitions above 30 eV count here only by their static part. The curve is highest near the end of its range, and isn't reliable there, since local fields can damp such a rise strongly and the calculated bands are running out.

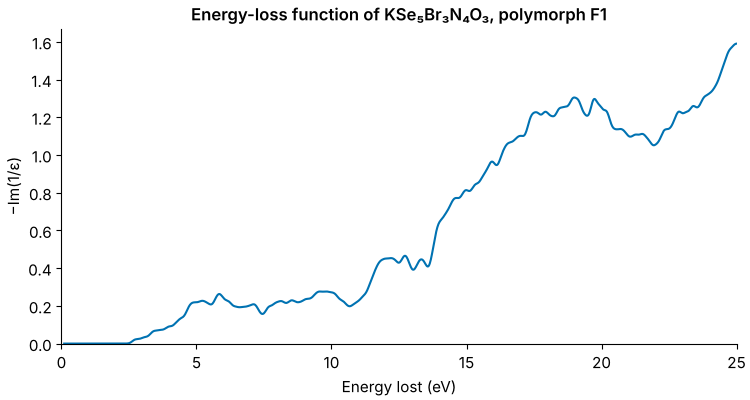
The loss function of the mean permittivity, as fast electrons would see it at small angles, moved up by 0.73 eV to HSE06's gap, smoothed by 0.1 eV.

| Peak (eV) | −Im(1/ε) | ε₁ there | ε₂ there |
| --- | --- | --- | --- |
| 19.00 | 1.30 | 0.30 | 0.64 |

A free-standing film of thickness d passes the share |(1 − r²) e^(iδ) / (1 − r² e^(2iδ))|² of the light, with r = (√ε − 1)/(√ε + 1) and δ = 2π √ε d/λ. The table gives it in %, for the mean permittivity.

| Wavelength (nm) | 50 nm | 200 nm | 1000 nm |
| --- | --- | --- | --- |
| 193 | 12.2 | 0.0 | 0.0 |
| 248 | 12.5 | 0.0 | 0.0 |
| 355 | 31.1 | 3.0 | 0.0 |
| 405 | 41.3 | 15.5 | 0.0 |
| 486 | 52.9 | 93.5 | 53.5 |
| 589 | 62.8 | 58.8 | 67.6 |
| 656 | 67.4 | 70.6 | 60.6 |
| 1064 | 84.0 | 78.8 | 86.3 |
| 1550 | 91.6 | 63.5 | 65.8 |
| 2500 | 96.6 | 71.1 | 66.3 |

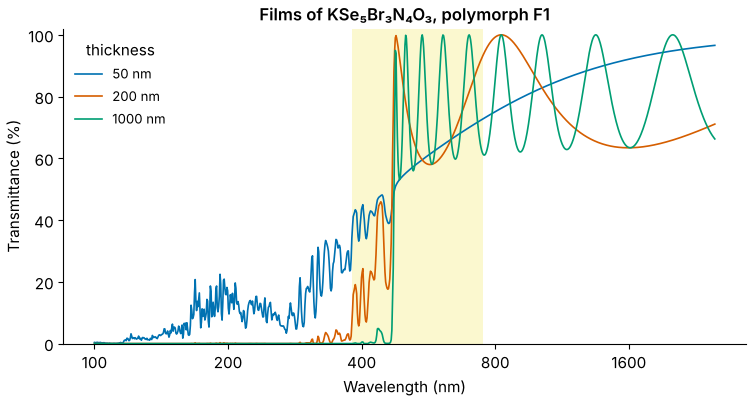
The transmittance of free-standing films of fine grains, with their interference fringes, moved up by 0.73 eV to HSE06's gap. Yellow marks the visible range.

#### Refractive index

Under the gap the principal indices are the roots of the tensor's eigenvalues, and the birefringence is the greatest less the least. The lattice's part, which lowers the index in the infrared, is left out.

| Wavelength (nm) | Least | Middle | Greatest | Mean | Birefringence |
| --- | --- | --- | --- | --- | --- |
| 589 | 1.957 | 2.167 | 2.316 | 2.147 | 0.359 |
| 656 | 1.936 | 2.124 | 2.266 | 2.108 | 0.330 |
| 1064 | 1.891 | 2.042 | 2.167 | 2.033 | 0.277 |
| 1550 | 1.878 | 2.021 | 2.142 | 2.014 | 0.264 |
| 2500 | 1.872 | 2.010 | 2.129 | 2.003 | 0.257 |
| 5000 | 1.869 | 2.005 | 2.123 | 1.999 | 0.254 |

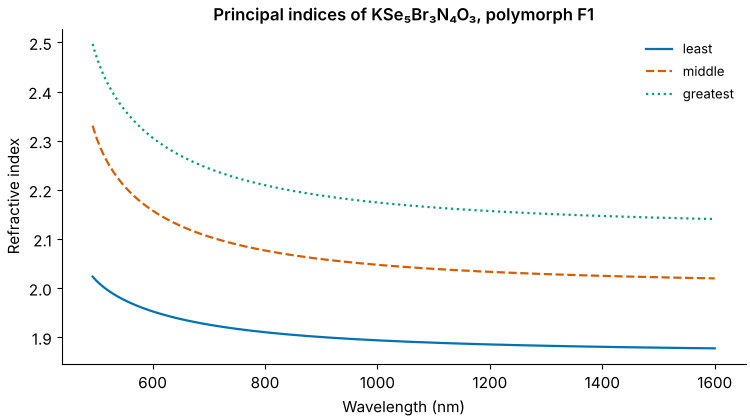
The three principal refractive indices where the crystal doesn't absorb by direct transitions, moved up by 0.73 eV to HSE06's gap. The lattice's part is left out.

Up to 1.96 eV the mean permittivity fits Sellmeier's form n² = 2.5912 + 1.4095 λ²/(λ² − 0.10632), with λ in µm, and misses by 3.6e-04 as a root mean square. From it come the group index, n − λ dn/dλ, and the dispersion of the group velocity, λ³/(2πc²) d²n/dλ². The lattice's part, which turns the dispersion negative in the infrared, is left out.

| Wavelength (nm) | Index | Group index | Dispersion (fs²/mm) |
| --- | --- | --- | --- |
| 656 | 2.113 | 2.403 | 1410 |
| 1064 | 2.036 | 2.116 | 504 |
| 1550 | 2.016 | 2.050 | 294 |
| 2500 | 2.006 | 2.019 | 168 |

#### Excitons

The gap is indirect, so this is the exciton between the two band edges, and not the one that light makes directly. The band structure's run gave the edges' curvatures along x, y and z, as inverse masses in units of the free electron's: 0.556, 0.325, 0.273 for holes and 0.105, 0.168, 0.388 for electrons. Their means are 0.385 and 0.220, so the reduced mass is μ = 1/(0.385 + 0.220) = 1.653. With the electronic permittivity ε = 4.00, the hydrogen model binds an exciton by 13.606 eV × μ/ε² = 1405 meV, at a radius of 0.529 Å × ε/μ = 1.3 Å. That radius is under 8 Å, the least at which the model is trusted here, so the number only says that the exciton is tightly bound.

#### As a solar absorber

A film of thickness d with a mirror behind it absorbs the share 1 − exp(−2αd) of each energy in the standard spectrum AM1.5G (ASTM G173, 1000 W/m²), which gives its short-circuit current J. Its dark current is taken as the emission of a perfect absorber with its gap of 2.5592 eV, without spin–orbit coupling, at 300 K: J₀ = 2πq (kT)³ (x² + 2x + 2) exp(−x)/(h³c²) = 2.78e-37 mA/cm², with q the electron's charge and x the gap over kT. So a weak edge lowers the current, and isn't allowed to raise the open-circuit voltage, V = kT ln(J/J₀ + 1)/q. The efficiency is the greatest power on the diode's curve, J × V × the fill factor, over the sunlight's. All the sunlight above the gap would give 5.5 mA/cm² and 11.5%, which is Shockley and Queisser's limit. Defects, reflection and transport are left out.

| Thickness (nm) | J (mA/cm²) | Share of the light above the gap (%) | V (V) | Fill factor | Efficiency (%) |
| --- | --- | --- | --- | --- | --- |
| 50 | 2.35 | 43 | 2.198 | 0.937 | 4.8 |
| 100 | 3.32 | 60 | 2.207 | 0.937 | 6.9 |
| 200 | 4.14 | 75 | 2.213 | 0.937 | 8.6 |
| 500 | 4.67 | 85 | 2.216 | 0.937 | 9.7 |
| 1000 | 4.80 | 87 | 2.217 | 0.937 | 10.0 |
| 2000 | 4.85 | 88 | 2.217 | 0.937 | 10.1 |
| 5000 | 4.89 | 89 | 2.217 | 0.937 | 10.2 |

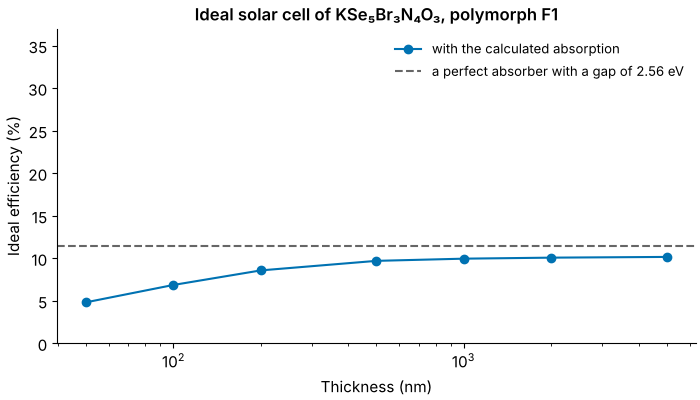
An ideal solar cell's efficiency against the film's thickness, with two passes of the light and a perfect absorber's dark current.

#### Error bars

Each value was found again from the coarser mesh's spectrum, and with the gap raised by its own error bar. Its error bar is the root of the sum of the two changes' squares. That covers the sampling of the Brillouin zone alone. The last column has each value with r²SCAN+rVV10's own gap, and so shows how much it hangs on the functional. Neither covers excitons, local fields or the lattice's motion.

|  | Finer mesh | Coarser mesh | Gap raised by its error bar | ± | With no shift |
| --- | --- | --- | --- | --- | --- |
| Mean electronic permittivity after the shift | 4.000 | 4.000 | 3.999 | 0.001 | 4.418 |
| Least principal permittivity | 3.488 | 3.490 | 3.487 | 0.002 | 3.775 |
| Greatest principal permittivity | 4.498 | 4.497 | 4.496 | 0.002 | 5.037 |
| Mean index at 589 nm | 2.1467 | 2.1465 | 2.1460 | 0.0007 | – |
| Birefringence at 589 nm without local fields | 0.3594 | 0.3579 | 0.3589 | 0.0016 | – |
| Energy at which absorption first reaches 1 per µm (eV) | 2.633 | 2.643 | 2.635 | 0.011 | 1.913 |
| Absorption 0.5 eV above the least direct gap (1/µm) | 6.49 | 5.45 | 6.47 | 1.04 | 4.74 |
| Absorption 1 eV above the least direct gap (1/µm) | 24.65 | 24.31 | 24.52 | 0.36 | 18.32 |
| Ideal solar efficiency of a 500 nm film (%) | 9.70 | 9.41 | 9.66 | 0.30 | 23.10 |
| Ideal solar efficiency of a 2 µm film (%) | 10.08 | 9.64 | 10.02 | 0.45 | 24.12 |
| Solar limit of a perfect absorber with the same gap (%) | 11.46 | 11.46 | 11.41 | 0.05 | 26.48 |
| Reflectance at 589 nm (%) | 13.27 | 13.26 | 13.26 | 0.01 | 16.56 |

The error bar of HSE06's gaps is the 0.0025 eV between its two meshes, and covers the mesh alone.

#### Limits

The least gap is 0.05 eV under the least direct one, and absorption between the two, which needs a phonon, is left out.

The shift rests on HSE06. Another hybrid can give another gap, which the error bars don't cover.

The exciton's radius is too small for the hydrogen model, so its binding is only a rough size.

Local fields differ between the axes, so they can change the birefringence by far more than its error bar here. A self-consistent response to a field includes them, and this spectrum doesn't.



Further known sources of error: the limited number of empty bands.

## Carrier masses of KSe5Br3N4O3 (F1)

The bands are VASP's, in r²SCAN, with a Hubbard U where the polymorph has one.

The values are those of state F1-1, which stands for the polymorph.

### The bands

The cell, in Å, is the one relaxed in r²SCAN+rVV10, with 32 atoms. Tensors below are in its Cartesian frame, directions in square brackets are the nearest short multiples of its vectors, within 8°, and k-points are fractions of its reciprocal vectors.

```
    7.5687    -0.0309     0.0514
   -3.6449     9.9781    -0.0099
   -1.9224    -2.9686    10.7893
```

The density was found in r²SCAN without spin–orbit coupling, in VASP, with plane waves to 500 eV on a 4×3×3 mesh. rVV10, which serves the forces, is left out.

VASP printed these iterations, with the energy, its change and the residuals:

```
       N       E                     dE             d eps       ncg     rms          rms(c)
DAV:   1    -0.363416535896E+03   -0.36342E+03   -0.41655E+00  5660   0.120E+01    0.162E+00
DAV:   2    -0.363388673000E+03    0.27863E-01   -0.42399E-01  7380   0.392E+00    0.977E-01
DAV:   3    -0.363385678543E+03    0.29945E-02   -0.81416E-02  7212   0.122E+00    0.619E-01
DAV:   4    -0.363384541074E+03    0.11375E-02   -0.16419E-02  8260   0.880E-01    0.277E-01
DAV:   5    -0.363383001871E+03    0.15392E-02   -0.51780E-03  7180   0.471E-01    0.968E-02
DAV:   6    -0.363382979265E+03    0.22606E-04   -0.22593E-03  7300   0.191E-01    0.725E-02
DAV:   7    -0.363382779825E+03    0.19944E-03   -0.46992E-04  6628   0.147E-01    0.343E-02
DAV:   8    -0.363382722348E+03    0.57477E-04   -0.22390E-04  5308   0.639E-02    0.336E-02
DAV:   9    -0.363382677893E+03    0.44455E-04   -0.61611E-05  3708   0.655E-02    0.127E-02
DAV:  10    -0.363382676838E+03    0.10547E-05   -0.12560E-04  4052   0.470E-02    0.913E-03
DAV:  11    -0.363382675891E+03    0.94716E-06   -0.21378E-05  2812   0.375E-02
   1 F= -.36338268E+03 E0= -.36338268E+03  d E =-.784567E-23
```

Transport needs the bands' slopes within a few kT of each edge, which a uniform mesh smooths over where a valley is narrow. So the levels were found on a 6×4×4 mesh. No band bends sharply enough near an edge to need a finer spacing there. The mesh has 52 distinct k-points. 8 valence and 8 conduction bands come within 1.2 eV of the edges, and BoltzTraP2 fitted each by a Fourier series that reaches 80 Å in real space. The density, the levels and the fit took 1744 s on 16 CPUs (Intel Xeon).

These are the levels in eV that VASP returned at those k-points, beginning with the nearest to either edge. V1 is the highest valence level and C1 the lowest conduction level.

| k | V3 | V2 | V1 | C1 | C2 | C3 |
| --- | --- | --- | --- | --- | --- | --- |
| (0.5, 0.5, 0) | −0.4025 | −0.2452 | 0.2114 | 2.1124 | 2.1651 | 2.3496 |
| (0, 0, 0) | −0.3319 | −0.1958 | 0.0378 | 2.0533 | 2.2219 | 2.3270 |
| (0.167, 0, −0.25) | −0.3465 | −0.1926 | 0.0807 | 2.0545 | 2.2368 | 2.3434 |
| (0, 0.25, −0.25) | −0.3136 | −0.2157 | 0.0463 | 2.0594 | 2.2015 | 2.3492 |
| (0, 0.5, 0.5) | −0.2986 | −0.2349 | 0.0537 | 2.0606 | 2.1847 | 2.3644 |
| (0.167, 0.25, −0.25) | −0.3131 | −0.2136 | 0.0860 | 2.0606 | 2.2325 | 2.3528 |
| (0.5, 0.25, 0.25) | −0.3805 | −0.2005 | 0.1989 | 2.0989 | 2.2057 | 2.3497 |
| (0.167, 0.25, 0.5) | −0.2994 | −0.2173 | 0.0889 | 2.0633 | 2.2071 | 2.3681 |
| (0, 0.5, 0.25) | −0.3102 | −0.2432 | 0.0432 | 2.0663 | 2.2213 | 2.3590 |
| (0.5, 0.5, 0.25) | −0.4171 | −0.2401 | 0.1940 | 2.1019 | 2.2004 | 2.3389 |
| (0.167, 0, 0) | −0.3477 | −0.1970 | 0.0757 | 2.0707 | 2.2264 | 2.3174 |
| (0, 0.25, 0) | −0.3272 | −0.2138 | 0.0324 | 2.0722 | 2.2294 | 2.3386 |
| (0.5, 0, 0.5) | −0.3722 | −0.1757 | 0.1893 | 2.0904 | 2.2513 | 2.3500 |
| (0.167, −0.25, 0) | −0.3731 | −0.2120 | 0.0845 | 2.0738 | 2.2022 | 2.3445 |
| (0, 0.25, 0.5) | −0.3157 | −0.2310 | 0.0343 | 2.0767 | 2.2055 | 2.3392 |
| (0.167, 0.5, 0.5) | −0.3235 | −0.2469 | 0.0940 | 2.0771 | 2.1922 | 2.3454 |
| (0, 0, 0.25) | −0.3334 | −0.2020 | 0.0209 | 2.0774 | 2.2138 | 2.3327 |
| (0.333, −0.25, −0.25) | −0.4091 | −0.2011 | 0.1549 | 2.0787 | 2.2242 | 2.3477 |
| (0.333, 0, −0.25) | −0.3662 | −0.1834 | 0.1550 | 2.0798 | 2.2465 | 2.3320 |
| (0.167, 0, 0.5) | −0.3531 | −0.2006 | 0.0551 | 2.0801 | 2.2320 | 2.3521 |
| (0.333, 0.25, 0.5) | −0.3300 | −0.2092 | 0.1641 | 2.0815 | 2.2181 | 2.3574 |
| (0.333, 0, 0.5) | −0.3641 | −0.1823 | 0.1450 | 2.0820 | 2.2453 | 2.3576 |
| (0.167, 0.25, 0.25) | −0.3195 | −0.2194 | 0.0667 | 2.0821 | 2.2330 | 2.3522 |
| (0.167, 0.5, 0.25) | −0.3185 | −0.2429 | 0.0928 | 2.0834 | 2.1841 | 2.3626 |
| (0.5, 0.25, 0.5) | −0.3809 | −0.2041 | 0.1778 | 2.0996 | 2.2288 | 2.3405 |
| (0.5, 0.5, 0.5) | −0.4336 | −0.2350 | 0.1774 | 2.1132 | 2.2066 | 2.3336 |
| (0.5, 0.25, 0) | −0.3864 | −0.2113 | 0.1752 | 2.1526 | 2.1707 | 2.3415 |
| (0.333, 0.5, 0.25) | −0.3568 | −0.2502 | 0.1747 | 2.1048 | 2.1680 | 2.3465 |
| (0.167, −0.25, 0.25) | −0.3642 | −0.2319 | 0.0835 | 2.0917 | 2.1763 | 2.3312 |
| (0, 0.5, 0) | −0.3192 | −0.2527 | 0.0347 | 2.0927 | 2.2258 | 2.3453 |
| (0.167, 0.25, 0) | −0.3333 | −0.2150 | 0.0646 | 2.0933 | 2.2365 | 2.3345 |
| (0.167, −0.25, −0.25) | −0.3785 | −0.2187 | 0.0643 | 2.0938 | 2.2108 | 2.3484 |
| (0, 0.25, 0.25) | −0.3297 | −0.2276 | 0.0227 | 2.0962 | 2.2172 | 2.3346 |
| (0.333, −0.25, 0) | −0.4057 | −0.2112 | 0.1634 | 2.0963 | 2.1845 | 2.3364 |
| (0.333, 0.5, 0) | −0.3647 | −0.2457 | 0.1643 | 2.1166 | 2.1793 | 2.3532 |
| (0.167, 0, 0.25) | −0.3544 | −0.2039 | 0.0509 | 2.0982 | 2.2172 | 2.3325 |
| (0, 0, 0.5) | −0.3344 | −0.2113 | 0.0063 | 2.0983 | 2.2100 | 2.3385 |
| (0.167, 0.5, 0) | −0.3314 | −0.2468 | 0.0747 | 2.0989 | 2.2171 | 2.3530 |
| (0.5, 0, 0.25) | −0.3792 | −0.1814 | 0.1626 | 2.1243 | 2.2259 | 2.3476 |
| (0.333, 0.5, 0.5) | −0.3798 | −0.2444 | 0.1546 | 2.1018 | 2.2059 | 2.3272 |
| (0.167, 0.5, −0.25) | −0.3374 | −0.2500 | 0.0767 | 2.1022 | 2.2124 | 2.3321 |
| (0.167, −0.25, 0.5) | −0.3699 | −0.2393 | 0.0641 | 2.1033 | 2.1985 | 2.3335 |
| (0.333, −0.25, 0.5) | −0.4026 | −0.2177 | 0.1305 | 2.1035 | 2.2172 | 2.3450 |
| (0.5, 0.25, −0.25) | −0.3895 | −0.2144 | 0.1552 | 2.1474 | 2.1943 | 2.3365 |
| (0.333, 0.25, 0.25) | −0.3324 | −0.2088 | 0.1525 | 2.1084 | 2.1998 | 2.3635 |
| (0.333, 0.25, −0.25) | −0.3531 | −0.2099 | 0.1365 | 2.1110 | 2.2243 | 2.3348 |
| (0.333, −0.25, 0.25) | −0.3996 | −0.2287 | 0.1384 | 2.1134 | 2.1925 | 2.3312 |
| (0.333, 0, 0.25) | −0.3742 | −0.1907 | 0.1138 | 2.1147 | 2.2298 | 2.3499 |
| (0.333, 0.5, −0.25) | −0.3883 | −0.2406 | 0.1449 | 2.1269 | 2.1947 | 2.3372 |
| (0.333, 0, 0) | −0.3774 | −0.1909 | 0.1233 | 2.1198 | 2.2194 | 2.3304 |
| (0.5, 0, 0) | −0.3917 | −0.1866 | 0.1372 | 2.1599 | 2.2031 | 2.3445 |
| (0.333, 0.25, 0) | −0.3586 | −0.2090 | 0.1257 | 2.1307 | 2.2136 | 2.3442 |

BoltzTraP2 returned 0.2113 eV for the valence band's top and 2.0504 eV for the conduction band's bottom. Their difference is a gap of 1.839 eV, against 1.833 eV in the run that relaxed the cell, which had rVV10 and other settings. A semilocal gap is too narrow, and a hybrid functional widens it by mixing in exact exchange. In separate runs in our DFT code, the dielectric-dependent hybrid of r²SCAN made this state's gap 1.738 eV wider than r²SCAN did, so for transport the two sides were moved that much further apart. That matters only for carriers that heat excites across it, and leaves the masses as they are.

A series can swing between its points, so 40 further k-points beside the edges were calculated and kept out of the fit:

| k | V1 calculated | V1 fitted | C1 calculated | C1 fitted |
| --- | --- | --- | --- | --- |
| (0.012, −0.007, 0.011) | 0.0380 | 0.0380 | 2.0535 | 2.0535 |
| (0.009, 0.039, −0.028) | 0.0382 | 0.0381 | 2.0534 | 2.0535 |
| (−0.032, 0.024, 0.071) | 0.0381 | 0.0382 | 2.0548 | 2.0551 |
| (−0.059, 0.102, −0.057) | 0.0451 | 0.0448 | 2.0579 | 2.0585 |
| (0.012, 0.243, −0.239) | 0.0464 | 0.0464 | 2.0573 | 2.0576 |
| (0.009, 0.289, −0.278) | 0.0484 | 0.0486 | 2.0584 | 2.0581 |
| (−0.032, 0.274, −0.179) | 0.0468 | 0.0471 | 2.0615 | 2.0623 |
| (−0.059, 0.352, −0.307) | 0.0562 | 0.0564 | 2.0697 | 2.0674 |
| (0.012, 0.493, −0.489) | 0.0539 | 0.0539 | 2.0606 | 2.0606 |
| (0.009, −0.461, 0.472) | 0.0536 | 0.0536 | 2.0613 | 2.0609 |
| (−0.032, −0.476, −0.429) | 0.0542 | 0.0544 | 2.0613 | 2.0610 |
| (−0.059, −0.398, 0.443) | 0.0591 | 0.0593 | 2.0589 | 2.0583 |
| (0.178, −0.007, −0.239) | 0.0870 | 0.0870 | 2.0546 | 2.0545 |
| (0.175, 0.039, −0.278) | 0.0869 | 0.0864 | 2.0539 | 2.0534 |
| (0.135, 0.024, −0.179) | 0.0703 | 0.0698 | 2.0518 | 2.0520 |
| (0.108, 0.102, −0.307) | 0.0589 | 0.0579 | 2.0549 | 2.0547 |
| (0.178, 0.243, −0.239) | 0.0895 | 0.0896 | 2.0633 | 2.0633 |
| (0.175, 0.289, −0.278) | 0.0901 | 0.0903 | 2.0637 | 2.0648 |
| (0.135, 0.274, −0.179) | 0.0687 | 0.0688 | 2.0652 | 2.0662 |
| (0.108, 0.352, −0.307) | 0.0679 | 0.0681 | 2.0573 | 2.0588 |
| (−0.488, −0.007, −0.489) | 0.1890 | 0.1890 | 2.0905 | 2.0905 |
| (−0.491, 0.039, 0.472) | 0.1892 | 0.1892 | 2.0903 | 2.0902 |
| (0.468, 0.024, −0.429) | 0.1862 | 0.1860 | 2.0919 | 2.0921 |
| (0.441, 0.102, 0.443) | 0.1867 | 0.1861 | 2.0910 | 2.0905 |
| (−0.488, 0.243, 0.261) | 0.1983 | 0.1983 | 2.0957 | 2.0955 |
| (−0.491, 0.289, 0.222) | 0.2017 | 0.2017 | 2.0979 | 2.0985 |
| (0.468, 0.274, 0.321) | 0.1982 | 0.1981 | 2.0934 | 2.0929 |
| (0.441, 0.352, 0.193) | 0.2009 | 0.2008 | 2.1112 | 2.1099 |
| (−0.488, 0.243, −0.489) | 0.1748 | 0.1749 | 2.1015 | 2.1016 |
| (−0.491, 0.289, 0.472) | 0.1793 | 0.1792 | 2.0987 | 2.0985 |
| (0.468, 0.274, −0.429) | 0.1707 | 0.1709 | 2.1108 | 2.1116 |
| (0.441, 0.352, 0.443) | 0.1853 | 0.1854 | 2.0948 | 2.0954 |
| (−0.488, 0.493, 0.011) | 0.2111 | 0.2111 | 2.1122 | 2.1123 |
| (−0.491, −0.461, −0.028) | 0.2106 | 0.2106 | 2.1135 | 2.1134 |
| (0.468, −0.476, 0.071) | 0.2086 | 0.2085 | 2.1106 | 2.1114 |
| (0.441, −0.398, −0.057) | 0.2042 | 0.2041 | 2.1049 | 2.1069 |
| (−0.488, 0.493, 0.261) | 0.1920 | 0.1920 | 2.1024 | 2.1022 |
| (−0.491, −0.461, 0.222) | 0.1906 | 0.1905 | 2.1093 | 2.1115 |
| (0.468, −0.476, 0.321) | 0.1864 | 0.1863 | 2.1041 | 2.1044 |
| (0.441, −0.398, 0.193) | 0.1880 | 0.1877 | 2.1103 | 2.1153 |

Over all the bands, weighted by how near each level is to its edge, the root mean square miss is 0.9 meV. The series overshoots the calculated edges by 3 meV at most.

### Valleys and band edges

A valley is a minimum of a band's distance from the gap. Minima with a barrier of under 15 meV between them count as one valley, which is placed at a point of symmetry if it holds one, and its depth is that of its lowest point. These lie within 0.3 eV of their edge. Copies are those that symmetry makes, less any that are joined in that way, and more copies or bands hold more carriers at the same energy.

| Carriers | k | Depth (eV) | Copies | Bands |
| --- | --- | --- | --- | --- |
| holes | (0.5, 0.5, 0) | 0.000 | 1 | 1 |
| electrons | (0, 0, 0) | 0.000 | 1 | 1 |
| electrons | (0.5, 0.5, 0) | 0.113 | 1 | 1 |
| electrons | (0, 0, 0) | 0.266 | 1 | 1 |

The highest valence band is 0.21 eV wide among the calculated points, and the lowest conduction band 0.11 eV.

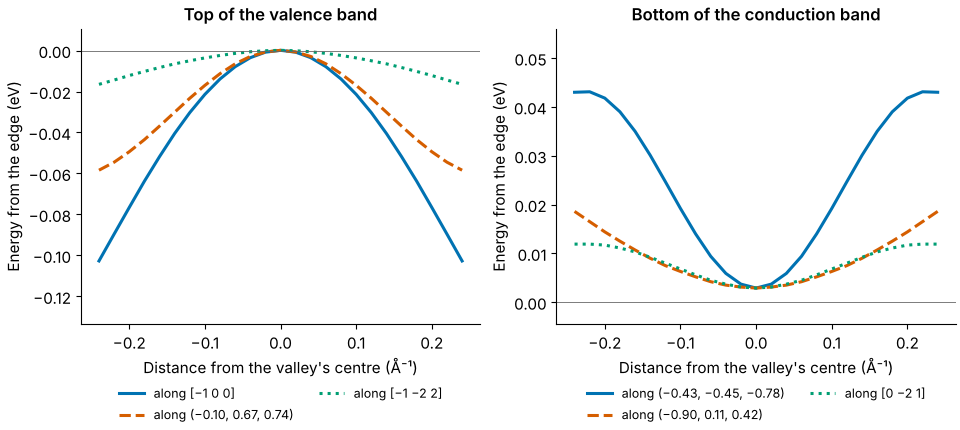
The interpolated bands of KSe5Br3N4O3 (F1) near each edge, in r²SCAN, along the three principal axes of that side's conductivity. Thick lines are the band at the edge, and thin ones any of the next three that come into view. The two panels have their own scales.

The band at the holes' edge, in eV from that edge, through k = (0.5, 0.5, 0):

| Distance (Å⁻¹) | Along [−1 0 0] | Along (−0.10, 0.67, 0.74) | Along [−1 −2 2] |
| --- | --- | --- | --- |
| −0.24 | −0.1027 | −0.0584 | −0.0165 |
| −0.22 | −0.0896 | −0.0545 | −0.0144 |
| −0.20 | −0.0766 | −0.0494 | −0.0122 |
| −0.18 | −0.0638 | −0.0435 | −0.0102 |
| −0.16 | −0.0518 | −0.0369 | −0.0083 |
| −0.14 | −0.0405 | −0.0301 | −0.0065 |
| −0.12 | −0.0303 | −0.0233 | −0.0050 |
| −0.10 | −0.0214 | −0.0170 | −0.0036 |
| −0.08 | −0.0139 | −0.0113 | −0.0024 |
| −0.06 | −0.0079 | −0.0065 | −0.0014 |
| −0.04 | −0.0035 | −0.0029 | −0.0006 |
| −0.02 | −0.0008 | −0.0007 | −0.0001 |
| 0.00 | 0.0001 | 0.0001 | 0.0001 |
| 0.02 | −0.0008 | −0.0007 | −0.0001 |
| 0.04 | −0.0035 | −0.0029 | −0.0006 |
| 0.06 | −0.0079 | −0.0065 | −0.0014 |
| 0.08 | −0.0139 | −0.0113 | −0.0024 |
| 0.10 | −0.0214 | −0.0170 | −0.0036 |
| 0.12 | −0.0303 | −0.0233 | −0.0050 |
| 0.14 | −0.0405 | −0.0301 | −0.0065 |
| 0.16 | −0.0518 | −0.0369 | −0.0083 |
| 0.18 | −0.0638 | −0.0435 | −0.0102 |
| 0.20 | −0.0766 | −0.0494 | −0.0122 |
| 0.22 | −0.0896 | −0.0545 | −0.0144 |
| 0.24 | −0.1027 | −0.0584 | −0.0165 |

Its rise is its mean move away from the gap at ±0.04 Å⁻¹, and a parabola has m/mₑ = 3.81 eV Å² × k² over that rise. These masses are the fitted series' at this one point, and the next section's average over all the warm carriers. A rise that is smaller than the fit's miss of 0.9 meV gives only a rough one.

| Along | Rise (meV) | Mass (mₑ) |
| --- | --- | --- |
| [−1 0 0] | 3.60 | 1.7 |
| (−0.10, 0.67, 0.74) | 3.00 | 2.0 |
| [−1 −2 2] | 0.70 | 8.7 |

The band at the electrons' edge, in eV from that edge, through k = (0, 0, 0):

| Distance (Å⁻¹) | Along (−0.43, −0.45, −0.78) | Along (−0.90, 0.11, 0.42) | Along [0 −2 1] |
| --- | --- | --- | --- |
| −0.24 | 0.0430 | 0.0186 | 0.0119 |
| −0.22 | 0.0431 | 0.0165 | 0.0119 |
| −0.20 | 0.0418 | 0.0144 | 0.0117 |
| −0.18 | 0.0390 | 0.0125 | 0.0111 |
| −0.16 | 0.0350 | 0.0107 | 0.0103 |
| −0.14 | 0.0301 | 0.0090 | 0.0092 |
| −0.12 | 0.0247 | 0.0075 | 0.0080 |
| −0.10 | 0.0192 | 0.0063 | 0.0068 |
| −0.08 | 0.0140 | 0.0052 | 0.0056 |
| −0.06 | 0.0094 | 0.0042 | 0.0045 |
| −0.04 | 0.0059 | 0.0035 | 0.0037 |
| −0.02 | 0.0037 | 0.0031 | 0.0031 |
| 0.00 | 0.0029 | 0.0029 | 0.0029 |
| 0.02 | 0.0037 | 0.0031 | 0.0031 |
| 0.04 | 0.0059 | 0.0035 | 0.0037 |
| 0.06 | 0.0094 | 0.0042 | 0.0045 |
| 0.08 | 0.0140 | 0.0052 | 0.0056 |
| 0.10 | 0.0192 | 0.0063 | 0.0068 |
| 0.12 | 0.0247 | 0.0075 | 0.0080 |
| 0.14 | 0.0301 | 0.0090 | 0.0092 |
| 0.16 | 0.0350 | 0.0107 | 0.0103 |
| 0.18 | 0.0390 | 0.0125 | 0.0111 |
| 0.20 | 0.0418 | 0.0144 | 0.0117 |
| 0.22 | 0.0431 | 0.0165 | 0.0119 |
| 0.24 | 0.0430 | 0.0186 | 0.0119 |

Its rises and masses are found in the same way. A rise that is smaller than the fit's miss gives only a rough mass.

| Along | Rise (meV) | Mass (mₑ) |
| --- | --- | --- |
| (−0.43, −0.45, −0.78) | 3.00 | 2.0 |
| (−0.90, 0.11, 0.42) | 0.60 | 10 |
| [0 −2 1] | 0.80 | 7.6 |

### Effective masses

The mass that counts for conduction averages over every valley and band that the carriers occupy. With one time τ between collisions, σ = ne²τ/m, so the calculated σ/τ and n give the tensor 1/m without any knowledge of τ.

For holes at 300 K, BoltzTraP2 returned these densities and conductivities, with σ/τ in 10¹⁶ S/(m s):

| Fermi level into the band (eV) | Holes per cm³ | xx | xy | xz | yy | yz | zz |
| --- | --- | --- | --- | --- | --- | --- | --- |
| −0.250 | 1.43×10¹⁶ | 0.0166 | 0.0001 | 0.0012 | 0.0037 | 0.0028 | 0.0044 |
| −0.230 | 3.10×10¹⁶ | 0.0360 | 0.0002 | 0.0027 | 0.0080 | 0.0062 | 0.0096 |
| −0.210 | 6.71×10¹⁶ | 0.0780 | 0.0005 | 0.0058 | 0.0173 | 0.0134 | 0.0207 |
| −0.190 | 1.45×10¹⁷ | 0.1691 | 0.0011 | 0.0126 | 0.0375 | 0.0290 | 0.0449 |
| −0.170 | 3.15×10¹⁷ | 0.3663 | 0.0023 | 0.0274 | 0.0812 | 0.0628 | 0.0973 |
| −0.150 | 6.83×10¹⁷ | 0.7936 | 0.0049 | 0.0593 | 0.1758 | 0.1361 | 0.2107 |
| −0.130 | 1.48×10¹⁸ | 1.7178 | 0.0107 | 0.1283 | 0.3803 | 0.2944 | 0.4559 |
| −0.110 | 3.20×10¹⁸ | 3.7124 | 0.0230 | 0.2769 | 0.8206 | 0.6353 | 0.9840 |
| −0.090 | 6.89×10¹⁸ | 7.9954 | 0.0493 | 0.5948 | 1.7617 | 1.3643 | 2.1135 |
| −0.070 | 1.48×10¹⁹ | 17.0946 | 0.1041 | 1.2646 | 3.7411 | 2.8988 | 4.4932 |
| −0.050 | 3.12×10¹⁹ | 36.0050 | 0.2136 | 2.6321 | 7.7680 | 6.0263 | 9.3509 |
| −0.030 | 6.44×10¹⁹ | 73.6427 | 0.4131 | 5.2552 | 15.4400 | 12.0036 | 18.6647 |

Between those rows, the 1.0×10¹⁷ holes per cm³ of a net doping of 10¹⁷ have this σ/τ, in the same unit:

```
    0.116218     0.000723     0.008689
    0.000723     0.025759     0.019937
    0.008689     0.019937     0.030872
```

Dividing by ne²/mₑ = 0.2818, also in that unit, gives 1/m in 1/mₑ:

```
    0.41242     0.00257     0.03083
    0.00257     0.09141     0.07075
    0.03083     0.07075     0.10956
```

Its principal masses are 2.4 along [1 0 0], 5.9 along (−0.10, 0.67, 0.74) and over 30 along [1 2 −2]. The conductivity mass of grains side by side is their harmonic mean, 4.89 mₑ. The Fermi level lies 0.200 eV from the edge, inside the gap, where one parabolic band of free electrons would hold 1.11×10¹⁶ per cm³. The density-of-states mass is therefore (1.00×10¹⁷/1.11×10¹⁶)^(2/3) = 4.33 mₑ.

With four different tenths of the k-points left out of the fit, though never the two at the edges, the conductivity mass is 4.896, 4.898, 4.919 and 4.896. Its largest change, 0.028 mₑ, is taken as the error from the sampling.

For electrons at 300 K, BoltzTraP2 returned these densities and conductivities, with σ/τ in 10¹⁶ S/(m s):

| Fermi level into the band (eV) | Electrons per cm³ | xx | xy | xz | yy | yz | zz |
| --- | --- | --- | --- | --- | --- | --- | --- |
| −0.280 | 1.23×10¹⁶ | 0.0029 | 0.0007 | 0.0010 | 0.0020 | 0.0017 | 0.0041 |
| −0.260 | 2.66×10¹⁶ | 0.0063 | 0.0016 | 0.0022 | 0.0043 | 0.0036 | 0.0088 |
| −0.240 | 5.78×10¹⁶ | 0.0137 | 0.0035 | 0.0048 | 0.0093 | 0.0078 | 0.0191 |
| −0.220 | 1.25×10¹⁷ | 0.0298 | 0.0075 | 0.0104 | 0.0202 | 0.0169 | 0.0413 |
| −0.200 | 2.71×10¹⁷ | 0.0646 | 0.0163 | 0.0225 | 0.0438 | 0.0367 | 0.0895 |
| −0.180 | 5.88×10¹⁷ | 0.1399 | 0.0354 | 0.0487 | 0.0948 | 0.0794 | 0.1940 |
| −0.160 | 1.27×10¹⁸ | 0.3030 | 0.0766 | 0.1056 | 0.2054 | 0.1721 | 0.4202 |
| −0.140 | 2.76×10¹⁸ | 0.6558 | 0.1658 | 0.2284 | 0.4445 | 0.3723 | 0.9093 |
| −0.120 | 5.97×10¹⁸ | 1.4169 | 0.3581 | 0.4932 | 0.9603 | 0.8040 | 1.9643 |
| −0.100 | 1.29×10¹⁹ | 3.0493 | 0.7705 | 1.0603 | 2.0663 | 1.7289 | 4.2265 |
| −0.080 | 2.76×10¹⁹ | 6.5092 | 1.6442 | 2.2581 | 4.4093 | 3.6839 | 9.0170 |
| −0.060 | 5.87×10¹⁹ | 13.6597 | 3.4475 | 4.7156 | 9.2459 | 7.7001 | 18.9004 |

Between those rows, the 1.0×10¹⁷ electrons per cm³ of a net doping of 10¹⁷ have this σ/τ, in the same unit:

```
    0.023794     0.006014     0.008290
    0.006014     0.016128     0.013512
    0.008290     0.013512     0.032995
```

Dividing by ne²/mₑ = 0.2818, also in that unit, gives 1/m in 1/mₑ:

```
    0.08444     0.02134     0.02942
    0.02134     0.05724     0.04795
    0.02942     0.04795     0.11709
```

Its principal masses are 6.2 along (0.43, 0.45, 0.78), 15 along (0.90, −0.11, −0.42) and over 30 along [0 2 −1]. The conductivity mass of grains side by side is their harmonic mean, 11.6 mₑ. The Fermi level lies 0.226 eV from the edge, inside the gap, where one parabolic band of free electrons would hold 4.04×10¹⁵ per cm³. The density-of-states mass is therefore (1.00×10¹⁷/4.04×10¹⁵)^(2/3) = 8.50 mₑ.

With four different tenths of the k-points left out of the fit, though never the two at the edges, the conductivity mass is 11.81, 11.81, 12.06 and 11.83. Its largest change, 0.47 mₑ, is taken as the error from the sampling. BoltzTraP2's four fits and sums, for both carriers, took 11 s on 4 CPUs (Intel Xeon).

Hotter carriers reach further from the edge, where a band is no longer a parabola and other valleys begin:

| Carriers | T (K) | Lightest | Middle | Heaviest | Conductivity mass | Density-of-states mass |
| --- | --- | --- | --- | --- | --- | --- |
| holes | 300 | 2.40 | 5.91 | over 30 | 4.89 | 4.33 |
| holes | 600 | 3.33 | 11.7 | over 30 | 7.51 | 3.90 |
| holes | 900 | 4.52 | 18.3 | over 30 | 10.5 | 3.44 |
| electrons | 300 | 6.22 | 14.7 | over 30 | 11.6 | 8.50 |
| electrons | 600 | 11.8 | 26.2 | over 30 | 20.6 | 6.81 |
| electrons | 900 | 17.9 | over 30 | over 30 | over 30 | 5.81 |

### The undoped crystal

A band holds carriers as N = 2(m kT/2πħ²)^(3/2) levels at its edge would, with m the density-of-states mass above. Heat then excites nᵢ = √(N_c N_v) exp(−E_g/2kT) of each kind. The gap is 1.839 + 1.738 = 3.577 eV, with the correction from the dielectric-dependent hybrid of r²SCAN, and is kept at its value for atoms at rest. Hybrids differ in how much exact exchange they mix in, and so in the gap. In the calculation of this polymorph's optics, HSE06 widens it by 2.559 − 1.833 = 0.726 eV. That would multiply nᵢ at 300 K by exp((1.738 − 0.726) eV/2kT), which is about 3.2×10⁸, and shows how uncertain nᵢ is.

| T (K) | N_c (per cm³) | N_v (per cm³) | E_g/2kT | nᵢ (per cm³) | Fermi level above the valence top (eV) |
| --- | --- | --- | --- | --- | --- |
| 300 | 6.21×10²⁰ | 2.26×10²⁰ | 69.18 | 3.37×10⁻¹⁰ | 1.775 |
| 600 | 1.26×10²¹ | 5.47×10²⁰ | 34.59 | 7.88×10⁵ | 1.767 |
| 900 | 1.83×10²¹ | 8.32×10²⁰ | 23.06 | 1.19×10¹¹ | 1.758 |

### Limits

A mass's error bar is its largest change when a tenth of the k-points is left out of the fit. That covers the sampling alone, and not the functional or the model. Spin–orbit coupling is left out of F1-1, though heavy elements make up much of a band edge in the run that relaxed the cell, so that side's mass is uncertain. No Boltzmann mobility is given for holes. The holes' conductivity mass is over 3 electron masses, so they would go only about an atomic spacing between collisions, and band transport doesn't describe them. No Boltzmann mobility is given for electrons. The electrons' conductivity mass is over 3 electron masses, so they would go only about an atomic spacing between collisions, and band transport doesn't describe them. Whether the crystal can be doped is a question for its defects.

## Thermoelectric transport in KSe5Br3N4O3 (F1)

The bands are VASP's, in r²SCAN, with a Hubbard U where the polymorph has one.

The values are those of state F1-1, which stands for the polymorph. The bands, and any rates of scattering, are those of the calculation of the carriers.

### From the bands alone

The Seebeck coefficient S is the mean entropy that a carrier takes with it, over its charge. It depends on how the time between collisions changes with energy, and not on its size, so with few carriers, all of one kind, the bands nearly settle it. Rigid bands are filled to each doping. Two simple models show how much it hangs on the scattering: one time for all carriers, and a rate in proportion to the density of states, as sound waves give. σ/τ is the conductivity for each second of that one time. A mean S is tr(σS)/tr σ, in which each direction counts by its conductivity, so off-diagonal terms can put it outside the three entries shown. The second model's rate can turn the sign of S, which is that model's doing and no prediction. Where heat excites about as many carriers as the doping gives, electrons and holes cancel in S, which then hangs on the gap and on the ratio of their times.

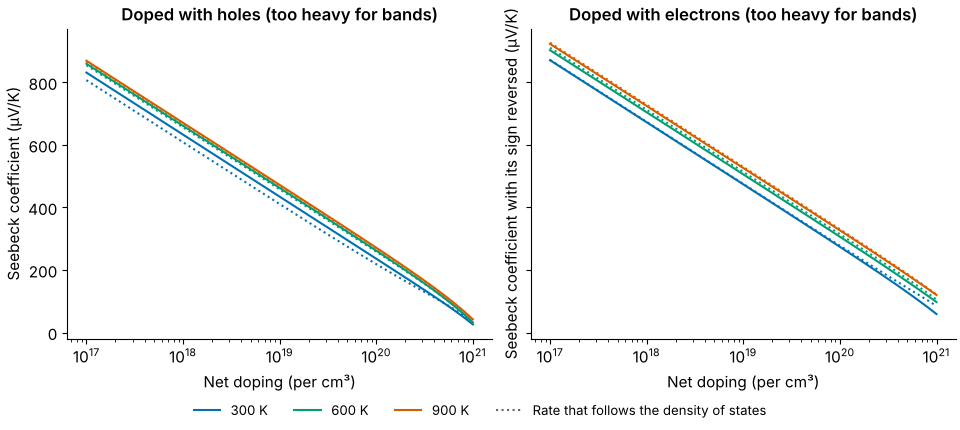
The Seebeck coefficient of KSe5Br3N4O3 (F1) from its bands alone, for grains side by side. Solid lines give every carrier the same time between collisions, and dotted ones a rate of scattering in proportion to the density of states. Where the carriers are too heavy for bands, the values are only formal.

With holes, which are too heavy for band transport, so that these are formal values, BoltzTraP2's sums give the following, with S in μV/K:

| T (K) | Net doping per cm³ | Fermi level into the band (eV) | S xx | S yy | S zz | Mean S | Mean S in the second model | σ/τ (S/(m s)) |
| --- | --- | --- | --- | --- | --- | --- | --- | --- |
| 300 | 10¹⁷ | −0.200 | +850 | +793 | +802 | +831 | +807 | 5.76×10¹⁴ |
| 300 | 3×10¹⁷ | −0.171 | +755 | +698 | +707 | +737 | +712 | 1.73×10¹⁵ |
| 300 | 10¹⁸ | −0.140 | +651 | +594 | +603 | +633 | +609 | 5.76×10¹⁵ |
| 300 | 3×10¹⁸ | −0.112 | +557 | +499 | +509 | +538 | +514 | 1.73×10¹⁶ |
| 300 | 10¹⁹ | −0.080 | +453 | +396 | +405 | +435 | +411 | 5.73×10¹⁶ |
| 300 | 3×10¹⁹ | −0.051 | +358 | +301 | +309 | +340 | +318 | 1.70×10¹⁷ |
| 300 | 10²⁰ | −0.017 | +254 | +196 | +204 | +236 | +219 | 5.48×10¹⁷ |
| 300 | 3×10²⁰ | +0.019 | +157 | +97 | +102 | +140 | +134 | 1.49×10¹⁸ |
| 300 | 10²¹ | +0.084 | +36 | −22 | −22 | +26 | +32 | 3.35×10¹⁸ |
| 600 | 10¹⁷ | −0.445 | +870 | +833 | +833 | +860 | +855 | 3.75×10¹⁴ |
| 600 | 3×10¹⁷ | −0.388 | +775 | +738 | +738 | +765 | +760 | 1.13×10¹⁵ |
| 600 | 10¹⁸ | −0.326 | +672 | +635 | +634 | +661 | +656 | 3.75×10¹⁵ |
| 600 | 3×10¹⁸ | −0.269 | +577 | +540 | +540 | +567 | +562 | 1.12×10¹⁶ |
| 600 | 10¹⁹ | −0.206 | +473 | +436 | +436 | +463 | +458 | 3.74×10¹⁶ |
| 600 | 3×10¹⁹ | −0.149 | +378 | +341 | +340 | +367 | +363 | 1.11×10¹⁷ |
| 600 | 10²⁰ | −0.084 | +272 | +236 | +234 | +262 | +258 | 3.60×10¹⁷ |
| 600 | 3×10²⁰ | −0.019 | +171 | +137 | +133 | +162 | +160 | 9.90×10¹⁷ |
| 600 | 10²¹ | +0.078 | +37 | +24 | +4 | +32 | +34 | 2.25×10¹⁸ |
| 900 | 10¹⁷ | −0.700 | +874 | +873 | +849 | +869 | +867 | 2.68×10¹⁴ |
| 900 | 3×10¹⁷ | −0.615 | +780 | +779 | +755 | +775 | +772 | 8.05×10¹⁴ |
| 900 | 10¹⁸ | −0.521 | +676 | +675 | +651 | +671 | +669 | 2.68×10¹⁵ |
| 900 | 3×10¹⁸ | −0.436 | +581 | +580 | +556 | +576 | +574 | 8.04×10¹⁵ |
| 900 | 10¹⁹ | −0.342 | +477 | +476 | +452 | +472 | +470 | 2.67×10¹⁶ |
| 900 | 3×10¹⁹ | −0.256 | +382 | +382 | +357 | +377 | +375 | 7.95×10¹⁶ |
| 900 | 10²⁰ | −0.160 | +276 | +278 | +251 | +271 | +269 | 2.58×10¹⁷ |
| 900 | 3×10²⁰ | −0.065 | +175 | +185 | +151 | +171 | +169 | 7.09×10¹⁷ |
| 900 | 10²¹ | +0.066 | +42 | +104 | +25 | +42 | +41 | 1.63×10¹⁸ |

With four different tenths of the k-points left out of the fit, the mean S at 300 K and 10¹⁹ holes per cm³ is +434.3, +434.6, +435.2 and +434.8.

With electrons, which are too heavy for band transport, so that these are formal values, BoltzTraP2's sums give the following, with S in μV/K:

| T (K) | Net doping per cm³ | Fermi level into the band (eV) | S xx | S yy | S zz | Mean S | Mean S in the second model | σ/τ (S/(m s)) |
| --- | --- | --- | --- | --- | --- | --- | --- | --- |
| 300 | 10¹⁷ | −0.226 | −874 | −882 | −877 | −871 | −872 | 2.43×10¹⁴ |
| 300 | 3×10¹⁷ | −0.197 | −780 | −787 | −783 | −776 | −777 | 7.29×10¹⁴ |
| 300 | 10¹⁸ | −0.166 | −676 | −683 | −679 | −673 | −674 | 2.43×10¹⁵ |
| 300 | 3×10¹⁸ | −0.138 | −581 | −589 | −584 | −578 | −579 | 7.28×10¹⁵ |
| 300 | 10¹⁹ | −0.107 | −477 | −485 | −480 | −474 | −475 | 2.42×10¹⁶ |
| 300 | 3×10¹⁹ | −0.078 | −382 | −390 | −385 | −379 | −381 | 7.20×10¹⁶ |
| 300 | 10²⁰ | −0.045 | −277 | −286 | −281 | −274 | −278 | 2.33×10¹⁷ |
| 300 | 3×10²⁰ | −0.013 | −179 | −189 | −183 | −176 | −185 | 6.44×10¹⁷ |
| 300 | 10²¹ | +0.032 | −61 | −81 | −67 | −59 | −85 | 1.54×10¹⁸ |
| 600 | 10¹⁷ | −0.488 | −900 | −928 | −908 | −903 | −911 | 1.36×10¹⁴ |
| 600 | 3×10¹⁷ | −0.431 | −805 | −833 | −813 | −808 | −816 | 4.09×10¹⁴ |
| 600 | 10¹⁸ | −0.369 | −701 | −730 | −709 | −704 | −712 | 1.36×10¹⁵ |
| 600 | 3×10¹⁸ | −0.312 | −606 | −635 | −614 | −610 | −618 | 4.09×10¹⁵ |
| 600 | 10¹⁹ | −0.250 | −503 | −531 | −511 | −506 | −514 | 1.36×10¹⁶ |
| 600 | 3×10¹⁹ | −0.193 | −408 | −436 | −416 | −411 | −419 | 4.06×10¹⁶ |
| 600 | 10²⁰ | −0.129 | −303 | −332 | −311 | −306 | −315 | 1.32×10¹⁷ |
| 600 | 3×10²⁰ | −0.068 | −205 | −237 | −213 | −209 | −218 | 3.73×10¹⁷ |
| 600 | 10²¹ | +0.010 | −89 | −130 | −100 | −97 | −106 | 9.82×10¹⁷ |
| 900 | 10¹⁷ | −0.761 | −915 | −947 | −925 | −923 | −927 | 9.29×10¹³ |
| 900 | 3×10¹⁷ | −0.676 | −820 | −852 | −830 | −828 | −832 | 2.79×10¹⁴ |
| 900 | 10¹⁸ | −0.582 | −717 | −748 | −726 | −725 | −728 | 9.29×10¹⁴ |
| 900 | 3×10¹⁸ | −0.497 | −622 | −654 | −632 | −630 | −634 | 2.79×10¹⁵ |
| 900 | 10¹⁹ | −0.404 | −518 | −550 | −528 | −526 | −530 | 9.27×10¹⁵ |
| 900 | 3×10¹⁹ | −0.318 | −423 | −455 | −433 | −431 | −435 | 2.77×10¹⁶ |
| 900 | 10²⁰ | −0.223 | −318 | −351 | −328 | −327 | −330 | 9.06×10¹⁶ |
| 900 | 3×10²⁰ | −0.133 | −221 | −255 | −232 | −230 | −234 | 2.58×10¹⁷ |
| 900 | 10²¹ | −0.023 | −107 | −146 | −120 | −120 | −122 | 7.11×10¹⁷ |

With four different tenths of the k-points left out of the fit, the mean S at 300 K and 10¹⁹ electrons per cm³ is −471.7, −474.1, −474.1 and −471.5.

### Limits

The error bar on a Seebeck coefficient from the bands alone is its largest change when a tenth of the k-points is left out of the fit. That covers the sampling alone, and not the functional or the model. Spin–orbit coupling is left out of F1-1, though heavy elements make up much of a band edge in the run that relaxed the cell, so that side's mass is uncertain. No power factor is given for holes. The holes' conductivity mass is over 3 electron masses, so they would go only about an atomic spacing between collisions, and band transport doesn't describe them. No power factor is given for electrons. The electrons' conductivity mass is over 3 electron masses, so they would go only about an atomic spacing between collisions, and band transport doesn't describe them. The holes are so heavy that they may hop, and the Seebeck coefficient of a band then doesn't apply. The electrons are so heavy that they may hop, and the Seebeck coefficient of a band then doesn't apply. The bands are taken as rigid, and as they are at 0 K. Whether the crystal can be doped so far, or survives these temperatures, isn't decided here.
